# Simulated properties of YbTi6CoSbAuF36, polymorph S30

The nominal charges in YbTi6CoSbAuF36 are Yb +3, Ti +4, Co +3, Sb +3, Au +3 and F -1. A structure search gave the polymorphs and their orderings their names. “The learned potential” is the interatomic potential of that search. Our DFT code, like VASP, is a plane-wave DFT code. These logs supplement a report on the compound, whose other calculations supply the inputs that aren't derived here.

S30, an ordered state, as partly relaxed in r²SCAN+rVV10 with no U, in fractional coordinates:
P1; a 5.459, b 11.372, c 11.762, α 118.4, β 93.1, γ 100.9
Yb 0.370 0.490 0.845
Ti 0.831 0.462 0.592
Ti 0.554 0.425 0.278
Ti 0.806 0.289 0.923
Ti 0.040 0.190 0.469
Ti 0.858 0.966 0.630
Ti 0.970 0.692 0.137
Co 0.947 0.161 0.143
Sb 0.341 0.886 0.962
Au 0.212 0.704 0.449
F 0.886 0.456 0.072
F 0.752 0.271 0.554
F 0.880 0.045 0.489
F 0.889 0.136 0.295
F 0.481 0.587 0.411
F 0.158 0.610 0.995
F 0.227 0.052 0.067
F 0.448 0.718 0.866
F 0.319 0.905 0.813
F 0.004 0.784 0.919
F 0.687 0.996 0.005
F 0.426 0.881 0.115
F 0.221 0.286 0.638
F 0.512 0.887 0.540
F 0.763 0.678 0.242
F 0.900 0.521 0.337
F 0.574 0.503 0.688
F 0.127 0.339 0.876
F 0.178 0.056 0.679
F 0.984 0.864 0.183
F 0.964 0.621 0.602
F 0.235 0.317 0.261
F 0.518 0.210 0.944
F 0.679 0.271 0.192
F 0.091 0.381 0.493
F 0.977 0.210 0.006
F 0.302 0.134 0.404
F 0.756 0.127 0.744
F 0.683 0.619 0.999
F 0.037 0.505 0.743
F 0.246 0.711 0.241
F 0.643 0.363 0.836
F 0.609 0.396 0.437
F 0.826 0.896 0.732
F 0.933 0.813 0.490
F 0.441 0.442 0.147
Yb has 8 F at 2.13–2.43 Å; Ti has 5 or 6 F at 1.73–2.06 Å, not counting any longer bonds; Co has 6 F at 1.94–2.12 Å; Sb has 6 F at 1.87–1.95 Å; Au has 4 F at 2.07–2.18 Å.
By those neighbours, no two Yb share an anion; the Ti polyhedra share corners and edges with one another and form isolated groups; no two Co share an anion; no two Sb share an anion; no two Au share an anion. All the bonds between cations and anions together form a three-dimensional network.

A calculation below may use another cell or other axes, or relax the structure again.

## Magnetism of YbTi6CoSbAuF36, polymorph S30

These runs look for the magnetic ground state. They fix a Hubbard U, try several fillings of the open shells, and go on to compare spin orders where there are any to compare.

Starting structure, polymorph S30, from a relaxation in r²SCAN+rVV10 that didn't meet its tolerances
atoms  volume (Å³ an atom)
46     13.512

Our DFT code, linear response in r²SCAN+U, polymorph S30, in a first state, with U in = Au 4.0 eV, Co 4.0 eV, Yb 4.0 eV, cell repeated 2×1×1
Crystal: 92 atoms, lattice volume = 1243.095 Å³
Co (atom 42 and its equivalents): n₀ = 7.1317, χ₀ = -0.0364 eV⁻¹, χ = -0.0319 eV⁻¹, U = 3.893 eV
Yb (atom 44 and its equivalents): n₀ = 12.9749, χ₀ = -0.0080 eV⁻¹, χ = -0.0079 eV⁻¹, U = 3.019 eV
Au (atom 45 and its equivalents): n₀ = 9.1814, χ₀ = -0.0628 eV⁻¹, χ = -0.0589 eV⁻¹, U = 1.058 eV

Mean energy of the shell's filled levels (eV), polymorph S30, and the U at which r²SCAN+U meets HSE06: U in + (HSE06 − at U in) / (at U in + 1 − at U in)
element  measured from                      HSE06   at U in  at U in + 1  U (eV)
Au       the mean of the filled F p levels  1.536   -0.481   -1.0         none
Yb       the mean of the filled F p levels  -0.213  -0.579   -1.127       3.33

Our DFT code, linear response in r²SCAN+U, polymorph S30, in the lowest state of an earlier search, with U in = Au 4.0 eV, Co 3.89 eV, Yb 3.33 eV, cell repeated 2×1×1
Crystal: 92 atoms, lattice volume = 1243.095 Å³
Co (atom 42 and its equivalents): n₀ = 7.1374, χ₀ = -0.0369 eV⁻¹, χ = -0.0315 eV⁻¹, U = 4.663 eV
Yb (atom 44 and its equivalents): n₀ = 12.9766, χ₀ = -0.0093 eV⁻¹, χ = -0.0091 eV⁻¹, U = 2.204 eV
Au (atom 45 and its equivalents): n₀ = 9.1813, χ₀ = -0.0627 eV⁻¹, χ = -0.0580 eV⁻¹, U = 1.288 eV

Mean energy of the shell's filled levels (eV), polymorph S30, and the U at which r²SCAN+U meets HSE06: U in + (HSE06 − at U in) / (at U in + 1 − at U in)
element  measured from                      HSE06   at U in  at U in + 1  U (eV)
Yb       the mean of the filled F p levels  -0.214  -0.208   -0.763       3.34

Our DFT code, linear response in r²SCAN+U, polymorph S30, in the lowest state of the search below, with U in = Au 1.29 eV, Co 4.66 eV, Yb 3.34 eV, cell repeated 2×1×1
Crystal: 92 atoms, lattice volume = 1243.095 Å³
Co (atom 42 and its equivalents): n₀ = 7.1309, χ₀ = -0.0332 eV⁻¹, χ = -0.0289 eV⁻¹, U = 4.475 eV
Yb (atom 44 and its equivalents): n₀ = 12.9766, χ₀ = -0.0093 eV⁻¹, χ = -0.0091 eV⁻¹, U = 2.313 eV
Au (atom 45 and its equivalents): n₀ = 9.1910, χ₀ = -0.0771 eV⁻¹, χ = -0.0688 eV⁻¹, U = 1.564 eV

Mean energy of the shell's filled levels (eV), polymorph S30, and the U at which r²SCAN+U meets HSE06: U in + (HSE06 − at U in) / (at U in + 1 − at U in)
element  measured from                      HSE06   at U in  at U in + 1  U (eV)
Yb       the mean of the filled F p levels  -0.214  -0.205   -0.749       3.35

U by element, polymorph S30. The U used comes from the state before the last search, as the mean over that element's sites, and the last column is how far it moves when recalculated in that search's lowest state
element  U used (eV)  from              change (eV)
Au       1.29         linear response   0.27
Co       4.66         linear response   -0.19
Yb       3.34         matched to HSE06  0.01

Occupation-matrix control in r²SCAN+U, polymorph S30, Co with 7 electrons: 12 of 12 starts converged (the shell has 10 high-spin fillings), and the lowest 10 are listed
start                            above lowest (eV an ion)  gap (eV)  moments (μB)
↑ z2 xz yz x2-y2 xy, ↓ x2-y2 xy  0.0000                    1.95      Co +2.63 Yb +0.99 Au +0.61
↑ z2 xz yz x2-y2 xy, ↓ z2 x2-y2  0.0000                    1.95      Co +2.63 Yb +0.99 Au +0.61
↑ z2 xz yz x2-y2 xy, ↓ xz yz     0.1463                    1.95      Co +2.62 Yb +0.99 Au +0.61
↑ z2 xz yz x2-y2 xy, ↓ xz xy     0.1935                    1.95      Co +2.62 Yb +0.99 Au +0.61
↑ z2 xz yz x2-y2 xy, ↓ z2 xz     0.1937                    1.95      Co +2.62 Yb +0.99 Au +0.61
↑ z2 xz yz x2-y2 xy, ↓ yz xy     0.2705                    1.95      Co +2.63 Yb +0.99 Au +0.61
↑ z2 xz yz x2-y2 xy, ↓ z2 xy     0.6383                    1.49      Co +2.62 Yb +0.99 Au +0.61
↑ z2 xz yz x2-y2 xy, ↓ yz x2-y2  0.7566                    1.29      Co +2.63 Yb +0.99 Au +0.61
↑ z2 xz yz x2-y2 xy, ↓ z2 yz     0.7592                    1.30      Co +2.63 Yb +0.99 Au +0.61
↑ z2 xz yz x2-y2 xy, ↓ xz x2-y2  0.8038                    1.09      Co +2.63 Yb +0.99 Au +0.61

Occupation-matrix control in r²SCAN+U, polymorph S30, Yb with 13 electrons: 11 of 11 starts converged (its two orbital bases give 11 distinct high-spin fillings), and the lowest 10 are listed. Heights are counted from the state that the search began with, which lies below them all.

start                                                                                     above lowest (eV an ion)  gap (eV)  moments (μB)
↑ z3 xz2 yz2 z(x2-y2) xyz x(x2-3y2) y(3x2-y2), ↓ z3 xz2 yz2 z(x2-y2) xyz x(x2-3y2)        0.0073                    1.95      Co +2.63 Yb +0.99 Au +0.61
↑ x3 y3 z3 x(y2-z2) y(z2-x2) z(x2-y2) xyz, ↓ x3 y3 z3 x(y2-z2) y(z2-x2) xyz               0.0292                    1.95      Co +2.63 Yb +0.99 Au +0.61
↑ x3 y3 z3 x(y2-z2) y(z2-x2) z(x2-y2) xyz, ↓ x3 y3 z3 x(y2-z2) z(x2-y2) xyz               0.0299                    1.95      Co +2.63 Yb +0.99 Au +0.61
↑ z3 xz2 yz2 z(x2-y2) xyz x(x2-3y2) y(3x2-y2), ↓ z3 xz2 z(x2-y2) xyz x(x2-3y2) y(3x2-y2)  0.0302                    1.95      Co +2.63 Yb +0.99 Au +0.61
↑ x3 y3 z3 x(y2-z2) y(z2-x2) z(x2-y2) xyz, ↓ x3 y3 z3 y(z2-x2) z(x2-y2) xyz               0.0563                    1.95      Co +2.63 Yb +0.99 Au +0.61
↑ z3 xz2 yz2 z(x2-y2) xyz x(x2-3y2) y(3x2-y2), ↓ z3 yz2 z(x2-y2) xyz x(x2-3y2) y(3x2-y2)  0.0579                    1.95      Co +2.63 Yb +0.99 Au +0.61
↑ x3 y3 z3 x(y2-z2) y(z2-x2) z(x2-y2) xyz, ↓ x3 z3 x(y2-z2) y(z2-x2) z(x2-y2) xyz         0.2186                    1.80      Co +2.63 Yb +0.99 Au +0.61
↑ z3 xz2 yz2 z(x2-y2) xyz x(x2-3y2) y(3x2-y2), ↓ z3 xz2 yz2 z(x2-y2) xyz y(3x2-y2)        0.3747                    1.43      Co +2.63 Yb +0.99 Au +0.61
↑ x3 y3 z3 x(y2-z2) y(z2-x2) z(x2-y2) xyz, ↓ x3 y3 z3 x(y2-z2) y(z2-x2) z(x2-y2)          0.4913                    0.00      Co +2.62 Yb +0.99 Au +0.00
↑ x3 y3 z3 x(y2-z2) y(z2-x2) z(x2-y2) xyz, ↓ y3 z3 x(y2-z2) y(z2-x2) z(x2-y2) xyz         0.4931                    0.00      Co +2.62 Yb +0.99 Au +0.00

Occupation-matrix control in r²SCAN+U, polymorph S30, Au with 9 electrons: 5 of 5 starts converged (the shell has 5 high-spin fillings), and the lowest 5 are listed
start                                  above lowest (eV an ion)  gap (eV)  moments (μB)
↑ z2 xz yz x2-y2 xy, ↓ z2 xz yz xy     0.0000                    1.95      Co +2.63 Yb +0.99 Au +0.61
↑ z2 xz yz x2-y2 xy, ↓ z2 yz x2-y2 xy  0.0003                    1.95      Co +2.63 Yb +0.99 Au +0.61
↑ z2 xz yz x2-y2 xy, ↓ z2 xz yz x2-y2  0.0003                    1.95      Co +2.63 Yb +0.99 Au +0.61
↑ z2 xz yz x2-y2 xy, ↓ z2 xz x2-y2 xy  0.0004                    1.95      Co +2.63 Yb +0.99 Au +0.61
↑ z2 xz yz x2-y2 xy, ↓ xz yz x2-y2 xy  0.4926                    0.00      Co +2.62 Yb +0.99 Au +0.00

U-ramping in r²SCAN+U, polymorph S30
share of U  E (eV)        gap (eV)
0           -82821.19413  0.099
0.1         -82821.91667  0.099
0.2         -82821.8062   0.118
0.4         -82821.61699  0.385
0.6         -82821.48207  1.101
0.8         -82821.27127  1.699
1           -82821.12532  1.952

The routes to the ground state at that U, polymorph S30. Each is named for its start, which the run is free to leave. The fillings tried have the nominal charge's count of electrons, or one within an electron of it. Where none of them beat the state that the search began with, an element's lowest filling is that state's
route                          E (eV)        gap (eV)  moments (μB)
lowest of all                  -82821.17832  1.956     Co +2.62 Yb +0.99 Au -0.61
each element's lowest filling  -82820.50509  0.0       Co +2.62 Yb +0.99 Au +0.00
Our code's search              -82821.17832  1.956     Co +2.62 Yb +0.99 Au -0.61
U-ramping                      -82821.12532  1.952     Co +2.63 Yb +0.99 Au +0.61

Unlike fillings after relaxation of the cell and atoms in r²SCAN+U+D4, polymorph S30. The spin orders are calculated on filling 2
state      atoms  volume (Å³ an atom)  space group  E (eV)        gap (eV)  moments (μB)
filling 1  46     13.777               P1           -82823.44292  1.98      Co +2.68 Yb +0.99 Au +0.61
filling 2  46     13.777               P1           -82823.44292  1.98      Co +2.68 Yb -0.99 Au +0.61
filling 3  46     13.754               P1           -82823.25951  1.979     Co +2.66 Yb +0.99 Au +0.61

The same in HSE06+D4, polymorph S30
state      E (eV)        gap (eV)  moments (μB)
filling 2  -82692.3677   2.751     Co +2.67 Yb -0.99 Au +0.63
filling 1  -82692.36752  2.751     Co +2.67 Yb +0.99 Au +0.63
filling 3  -82692.32732  2.672     Co +2.65 Yb +0.99 Au -0.63

The primitive cell to which the supercells and wavevectors below refer, and its spins, polymorph S30
a =   5.4753   0.0064   0.0234  (Å; length 5.475)
b =  -2.1526  11.2768  -0.0553  (Å; length 11.481)
c =  -0.6026  -5.9293  10.2835  (Å; length 11.886)
element  fractional position   moment (μB)
Co       0.9507 0.1557 0.1397  +2.67
Yb       0.3700 0.4904 0.8447  -0.99
Au       0.2155 0.7025 0.4473  +0.61

Collinear spin orders in r²SCAN+U, polymorph S30, with the occupation matrices held (which in tests changed such energies by up to about a third): the lowest 14 of 33, each against parallel spins in its own supercell (rows of the matrix on the primitive cell)
supercell    spins   above parallel (meV a primitive cell)  gap (eV)
100/020/001  uudddu  -1.306                                 1.95
100/010/001  uud     -1.304                                 1.95
100/011/002  uddduu  -1.303                                 1.95
101/010/002  uududd  -1.302                                 1.95
100/020/001  uddduu  -1.302                                 1.95
100/011/002  uudddu  -1.300                                 1.95
100/010/001  udd     -1.300                                 1.95
200/010/001  uudddu  -1.184                                 2.07
101/011/002  uddduu  -1.183                                 2.07
110/020/001  uudddu  -1.183                                 2.07
101/011/002  uudddu  -1.182                                 2.07
101/011/002  uudduu  -1.182                                 2.07
200/010/001  uddduu  -1.182                                 2.07
110/020/001  uddduu  -1.179                                 2.07

The order that is called the lowest from here on, polymorph S30
uud in 100/010/001
It lies 0.002 meV a primitive cell above uudddu in 100/020/001, and is taken because a near-tie goes to the earlier supercell in a fixed list, and to parallel spins.

Our DFT code, HSE06, polymorph S30, the lowest order, run in supercell 100/010/001
Crystal: 46 atoms, lattice volume = 633.750 Å³
Magnetization: 3.0000 μB (201.0000 up, 198.0000 down)
Absolute magnetization: 5.1678 μB (∫|ρ↑−ρ↓|, with the PAW one-centre terms)
E sigma→0 (E₀):  -82688.167920 eV

Our DFT code, HSE06, polymorph S30, a rival (udd in 100/010/001), run in supercell 100/010/001
Crystal: 46 atoms, lattice volume = 633.750 Å³
Magnetization: 1.0000 μB (200.0000 up, 199.0000 down)
Absolute magnetization: 5.1671 μB (∫|ρ↑−ρ↓|, with the PAW one-centre terms)
E sigma→0 (E₀):  -82688.167914 eV

That rival above the lowest order, polymorph S30. It is the closest among the orders that fit one supercell with the lowest, kept their moments before the hybrid and differ from it in the fitted pairs' alignments. The hybrid's difference is rounded to a hundredth of a meV
functional  meV a primitive cell
r²SCAN+U    0.004
HSE06       0.010
other orders that lie below that rival in r²SCAN+U and weren't run in HSE06: 5, the nearest within 0.001 meV of the lowest

The lowest order after its own relaxation in r²SCAN+U+D4, polymorph S30
state         atoms  volume (Å³ an atom)  space group  E (eV)        gap (eV)  moments (μB)
lowest order  46     13.777               P1           -82823.44422  1.985     Co +2.68 Yb +0.99 Au -0.61



Our DFT code, the run with spin–orbit coupling, polymorph S30. Fully relativistic potentials give this energy a zero of its own.
r²SCAN+U gives a shell that isn't half full too little orbital moment, in an f shell by several times, so its orbital and total moments here are unreliable
Magnetization: |M| = 2.9820 μB,  M = (+2.9820, -0.0036, +0.0018) μB
E sigma→0 (E₀):  -82754.221095 eV
--- Hubbard shell moments (per corrected site; Tr N in electrons; μ in μ_B) ---
  shell 0 (Co): Tr N=7.1168  μ_S=(+2.8484, +0.0000, +0.0000)  μ_L=(+0.0974, +0.0017, +0.0013)  μ=(+2.9458, +0.0017, +0.0013)
  shell 1 (Yb): Tr N=12.9771  μ_S=(+0.8940, +0.0004, +0.0001)  μ_L=(+0.6033, +0.0040, -0.0043)  μ=(+1.4973, +0.0044, -0.0041)
  shell 2 (Au): Tr N=9.1745  μ_S=(-0.6481, -0.0025, +0.0020)  μ_L=(-0.1705, -0.0270, +0.0213)  μ=(-0.8186, -0.0295, +0.0233)

Our DFT code, high-frequency dielectric response in HSE06, polymorph S30
The run left the spins that it started with, so it sets no share of exact exchange, and the final method is HSE06+D4.

On the structure relaxed in HSE06+D4, polymorph S30 (46 atoms, P1, 14.052 Å³ an atom). The gaps are between the points of a coarse k-mesh, and so are upper limits
method and order        E (eV)        gap (eV)  net moment (μB)  moments (μB)
HSE06+D4, lowest order  -82692.48413  2.705     3.0              Co +2.66 Yb +0.99 Au -0.63
runs in which some moments turned over or changed size, to under a third, and which so ended in another state than they started in: that relaxation; the first row
the first row thereby came back to the order in which that relaxation began

The lowest order's own cell after that relaxation, and its moments over 0.3 μB, polymorph S30. Some moments turned over or were lost in that relaxation, so this is no longer the lowest order
a =   5.4855   0.0139   0.0258  (Å; length 5.486)
b =  -2.1414  11.4612  -0.1056  (Å; length 11.660)
c =  -0.6072  -6.0734  10.3242  (Å; length 11.994)
element  fractional position   moment (μB)
Co       0.9538 0.1584 0.1395  +2.66
Yb       0.3672 0.4847 0.8439  +0.99
Au       0.2127 0.7031 0.4464  +0.63

### Limits

An order is the lowest only among the collinear ones that were tried, and on the one state of the open shells that they started from. Any temperature is for classical spins with fitted couplings. For an open f shell that isn't half filled, those leave out the shell's large anisotropy, and the temperature is no prediction.

## Charges and bonding of YbTi6CoSbAuF36 in polymorph S30

It is one ordered structure, in space group P1.

Bader's analysis divides space at the surfaces across which the electron density has no gradient, so that each nucleus has a basin. The basins were found in the density of all electrons, rebuilt from the projector-augmented waves, with the weights of Yu and Trinkle in critic2. The smooth valence density was then added up in them, since a grid can't resolve the cusps at the nuclei.

The cell has 46 atoms, and these vectors in Å, which fix the axes x, y and z and all fractional coordinates: a₁ = (5.4589, 0.0000, 0.0000); a₂ = (-2.1593, 11.1649, 0.0000); a₃ = (-0.6375, -5.8268, 10.1979). The density is that of r²SCAN+rVV10 in VASP at 600 eV, on a 3×2×2 mesh of k-points, and is tabulated on a grid of 96×192×200 points. A Hubbard U − J of 3.7 eV on the d shell of Co and 5 eV on the f shell of Yb is added, as calculated in VASP for this composition (for Co chosen within the range tried to match half of HSE06's gap; for Yb chosen within the range tried to match HSE06's moment), and the structure is kept as it was relaxed, without a U and with the relaxation's own spins. The spins are in the lowest collinear order that was found for a cell of 46 atoms, with opposed sublattices.

```
       N       E                     dE             d eps       ncg     rms          rms(c)
DAV:   1    -0.462969779392E+03   -0.46297E+03   -0.10028E-02 13630   0.468E-01    0.791E-01
DAV:   2    -0.462969885541E+03   -0.10615E-03   -0.11048E-03 11960   0.152E-01    0.701E-01
DAV:   3    -0.462969901697E+03   -0.16156E-04   -0.96498E-05  7160   0.170E-01    0.351E-01
DAV:   4    -0.462969911171E+03   -0.94742E-05   -0.42060E-05  6310   0.109E-01    0.210E-01
DAV:   5    -0.462969921314E+03   -0.10143E-04   -0.28510E-05  5610   0.990E-02
   1 F= -.46296992E+03 E0= -.46296992E+03  d E =-.301020E-32  mag=     3.0000
```

This is critic2's table, with the atoms in order of atomic number. Volumes are in bohr³, each of 0.14818 Å³. The last column has the valence electrons in each basin, and the columns cp, ncp and mult, which label the sites, aren't used. Nor are Pop and Lap, the sums of the whole density and its Laplacian, which the cusps spoil.

```
* Integrated atomic properties
# Integrable properties 1 to 4
# Id   cp   ncp   Name  Z   mult     Volume            Pop             Lap          electrons
  1    1    1      F    9   --   8.80568881E+01  9.65264148E+00 -7.81782109E-03  7.66491947E+00
  2    2    2      F    9   --   9.42936740E+01  9.71193126E+00 -9.77492544E-01  7.69659049E+00
  3    3    3      F    9   --   1.15629109E+02  9.63663177E+00  9.63242597E-01  7.66519211E+00
  4    4    4      F    9   --   1.03460899E+02  9.69996539E+00  2.79019576E+00  7.69598699E+00
  5    5    5      F    9   --   9.84601720E+01  9.63866335E+00 -5.95483408E+00  7.63964120E+00
  6    6    6      F    9   --   8.64813762E+01  9.82077525E+00 -3.57586522E+00  7.73985405E+00
  7    7    7      F    9   --   1.00523985E+02  9.72338173E+00  6.22225274E-01  7.72901824E+00
  8    8    8      F    9   --   1.00843559E+02  9.77606843E+00  1.05676133E+01  7.72609194E+00
  9    9    9      F    9   --   1.13268099E+02  9.65900151E+00  2.78075231E+00  7.67059836E+00
  10   10   10     F    9   --   1.02993073E+02  9.65835577E+00  8.27876789E-01  7.68453530E+00
  11   11   11     F    9   --   9.32633862E+01  9.78105419E+00 -1.87762937E-01  7.71865970E+00
  12   12   12     F    9   --   1.13600989E+02  9.80561583E+00 -4.59638507E+00  7.67329486E+00
  13   13   13     F    9   --   9.05685476E+01  9.66399216E+00 -7.45078023E-02  7.68176178E+00
  14   14   14     F    9   --   1.08187089E+02  9.67430278E+00  3.36682028E-01  7.63991384E+00
  15   15   15     F    9   --   9.94454453E+01  9.61728903E+00 -1.08184271E+00  7.60291155E+00
  16   16   16     F    9   --   8.64167356E+01  9.63431210E+00  4.54647896E-01  7.64683473E+00
  17   17   17     F    9   --   1.00664141E+02  9.67483414E+00 -3.32398904E-01  7.68085631E+00
  18   18   18     F    9   --   9.20313257E+01  9.76277490E+00  1.40696207E+00  7.72336569E+00
  19   19   19     F    9   --   1.10713700E+02  9.60137338E+00 -1.44338793E-01  7.57714386E+00
  20   20   20     F    9   --   1.12883220E+02  9.55153365E+00 -1.83239018E+00  7.58515605E+00
  21   21   21     F    9   --   1.09515399E+02  9.56650534E+00  1.38105258E+00  7.59701371E+00
  22   22   22     F    9   --   8.87319324E+01  9.65913184E+00 -1.45616719E-01  7.68382642E+00
  23   23   23     F    9   --   9.99952528E+01  9.54470408E+00 -6.19981335E-01  7.57073028E+00
  24   24   24     F    9   --   8.93347501E+01  9.67550344E+00 -4.92764241E-01  7.67872515E+00
  25   25   25     F    9   --   9.04602606E+01  9.67495615E+00  5.57420524E+00  7.69543891E+00
  26   26   26     F    9   --   9.52595517E+01  9.72144871E+00 -1.48255360E+00  7.70024286E+00
  27   27   27     F    9   --   1.27663481E+02  9.62650465E+00 -1.23379390E-01  7.55328348E+00
  28   28   28     F    9   --   9.63123659E+01  9.66096486E+00 -7.45093069E-02  7.69212529E+00
  29   29   29     F    9   --   9.31058324E+01  9.73393128E+00 -2.58023935E-01  7.72840387E+00
  30   30   30     F    9   --   8.53239643E+01  9.66328692E+00  5.71489265E-01  7.68997327E+00
  31   31   31     F    9   --   1.13826374E+02  9.60225624E+00  6.00782412E+00  7.63466688E+00
  32   32   32     F    9   --   9.43649880E+01  9.69199440E+00  4.62091257E-01  7.71148437E+00
  33   33   33     F    9   --   8.73967384E+01  9.66619127E+00  2.35988299E+00  7.68982215E+00
  34   34   34     F    9   --   1.18275012E+02  9.53777053E+00 -2.13623710E-02  7.55785722E+00
  35   35   35     F    9   --   9.02946253E+01  9.62238461E+00 -1.00822747E+00  7.62620924E+00
  36   36   36     F    9   --   9.93514243E+01  9.52689712E+00  2.82137017E+00  7.55966120E+00
  37   37   37     Ti   22  --   4.45361416E+01  1.91974402E+01  4.50021276E-01  9.46947471E+00
  38   38   38     Ti   22  --   4.54478206E+01  1.91589821E+01 -3.32655654E+00  9.48063918E+00
  39   39   39     Ti   22  --   4.48599003E+01  1.88951472E+01  2.10192074E-01  9.46868864E+00
  40   40   40     Ti   22  --   4.68750683E+01  1.91219192E+01  5.13676344E-01  9.48532308E+00
  41   41   41     Ti   22  --   4.62756772E+01  1.90045618E+01 -1.01683029E+00  9.50210762E+00
  42   42   42     Ti   22  --   4.69775740E+01  1.93573955E+01  7.84804550E-01  9.50946109E+00
  43   43   43     Co   27  --   6.00158748E+01  2.51071059E+01 -3.20308992E-01  1.53780431E+01
  44   44   44     Sb   51  --   5.64175609E+01  4.60334818E+01  6.90048842E-01  1.16430123E+01
  45   45   45     Yb   70  --   7.86517877E+01  6.57985881E+01 -1.12221345E+01  2.15862928E+01
  46   46   46     Au   79  --   1.33271327E+02  7.64711243E+01 -4.05537403E+00  1.76651395E+01
  47    --   --    ??   --  --   8.05804387E-02  2.61961846E-05  3.56402071E-01  2.61987890E-05
------------------------------------------------------------------------------------------------
  Sum                            4.19440668E+03  6.76064702E+02  7.15216775E-12  3.98999999E+02
```

critic2 took 6.2 s, reading the grids included, with 16 threads (AMD EPYC).

The basins hold 399.000 of the cell's 399 valence electrons, and fill 621.55 of its 621.55 Å³. An atom's charge is the valence count that the calculation gives it, less the electrons N in its basin. Its radius is that of a sphere of the basin's volume.

The moments are sums of VASP's spin density in soft-edged spheres round the atoms, as large as can be without overlapping (radii Co 0.88 Å, Yb 0.97 Å, Au 0.94 Å). They miss the spin between the spheres, so they can lie below VASP's projected moments.

| Site | Atoms | Fractional position | Valence | N | Charge (e) | Volume (Å³) | Radius (Å) | Moment in a sphere (μB) |
| --- | --- | --- | --- | --- | --- | --- | --- | --- |
| Yb | 1 | 0.370 0.490 0.845 | 24 | 21.586 | +2.414 | 11.66 | 1.41 | +0.99 |
| Ti1 | 1 | 0.831 0.462 0.592 | 12 | 9.470 | +2.530 | 6.60 | 1.16 | 0.00 |
| Ti2 | 1 | 0.554 0.425 0.278 | 12 | 9.481 | +2.519 | 6.73 | 1.17 | -0.01 |
| Ti3 | 1 | 0.806 0.289 0.923 | 12 | 9.469 | +2.531 | 6.65 | 1.17 | 0.00 |
| Ti4 | 1 | 0.040 0.190 0.469 | 12 | 9.485 | +2.515 | 6.95 | 1.18 | 0.00 |
| Ti5 | 1 | 0.858 0.966 0.630 | 12 | 9.502 | +2.498 | 6.86 | 1.18 | -0.01 |
| Ti6 | 1 | 0.970 0.692 0.137 | 12 | 9.509 | +2.491 | 6.96 | 1.18 | 0.00 |
| Co | 1 | 0.947 0.161 0.143 | 17 | 15.378 | +1.622 | 8.89 | 1.29 | +2.64 |
| Sb | 1 | 0.341 0.886 0.962 | 15 | 11.643 | +3.357 | 8.36 | 1.26 | 0.00 |
| Au | 1 | 0.212 0.704 0.449 | 19 | 17.665 | +1.335 | 19.75 | 1.68 | -0.60 |
| F1 | 1 | 0.886 0.456 0.072 | 7 | 7.665 | -0.665 | 13.05 | 1.46 | 0.00 |
| F2 | 1 | 0.752 0.271 0.554 | 7 | 7.697 | -0.697 | 13.97 | 1.49 | 0.00 |
| F3 | 1 | 0.880 0.045 0.489 | 7 | 7.665 | -0.665 | 17.13 | 1.60 | 0.00 |
| F4 | 1 | 0.889 0.136 0.295 | 7 | 7.696 | -0.696 | 15.33 | 1.54 | +0.02 |
| F5 | 1 | 0.481 0.587 0.411 | 7 | 7.640 | -0.640 | 14.59 | 1.52 | -0.06 |
| F6 | 1 | 0.158 0.610 0.995 | 7 | 7.740 | -0.740 | 12.82 | 1.45 | 0.00 |
| F7 | 1 | 0.227 0.052 0.067 | 7 | 7.729 | -0.729 | 14.90 | 1.53 | +0.01 |
| F8 | 1 | 0.448 0.718 0.866 | 7 | 7.726 | -0.726 | 14.94 | 1.53 | 0.00 |
| F9 | 1 | 0.319 0.905 0.813 | 7 | 7.671 | -0.671 | 16.78 | 1.59 | 0.00 |
| F10 | 1 | 0.004 0.784 0.919 | 7 | 7.684 | -0.684 | 15.26 | 1.54 | 0.00 |
| F11 | 1 | 0.687 0.996 0.005 | 7 | 7.719 | -0.719 | 13.82 | 1.49 | +0.02 |
| F12 | 1 | 0.426 0.881 0.115 | 7 | 7.673 | -0.673 | 16.83 | 1.59 | 0.00 |
| F13 | 1 | 0.221 0.286 0.638 | 7 | 7.682 | -0.682 | 13.42 | 1.47 | 0.00 |
| F14 | 1 | 0.512 0.887 0.540 | 7 | 7.640 | -0.640 | 16.03 | 1.56 | -0.08 |
| F15 | 1 | 0.763 0.678 0.242 | 7 | 7.603 | -0.603 | 14.74 | 1.52 | 0.00 |
| F16 | 1 | 0.900 0.521 0.337 | 7 | 7.647 | -0.647 | 12.81 | 1.45 | -0.06 |
| F17 | 1 | 0.574 0.503 0.688 | 7 | 7.681 | -0.681 | 14.92 | 1.53 | 0.00 |
| F18 | 1 | 0.127 0.339 0.876 | 7 | 7.723 | -0.723 | 13.64 | 1.48 | 0.00 |
| F19 | 1 | 0.178 0.056 0.679 | 7 | 7.577 | -0.577 | 16.41 | 1.58 | 0.00 |
| F20 | 1 | 0.984 0.864 0.183 | 7 | 7.585 | -0.585 | 16.73 | 1.59 | 0.00 |
| F21 | 1 | 0.964 0.621 0.602 | 7 | 7.597 | -0.597 | 16.23 | 1.57 | 0.00 |
| F22 | 1 | 0.235 0.317 0.261 | 7 | 7.684 | -0.684 | 13.15 | 1.46 | +0.02 |
| F23 | 1 | 0.518 0.210 0.944 | 7 | 7.571 | -0.571 | 14.82 | 1.52 | 0.00 |
| F24 | 1 | 0.679 0.271 0.192 | 7 | 7.679 | -0.679 | 13.24 | 1.47 | +0.02 |
| F25 | 1 | 0.091 0.381 0.493 | 7 | 7.695 | -0.695 | 13.40 | 1.47 | 0.00 |
| F26 | 1 | 0.977 0.210 0.006 | 7 | 7.700 | -0.700 | 14.12 | 1.50 | +0.02 |
| F27 | 1 | 0.302 0.134 0.404 | 7 | 7.553 | -0.553 | 18.92 | 1.65 | 0.00 |
| F28 | 1 | 0.756 0.127 0.744 | 7 | 7.692 | -0.692 | 14.27 | 1.50 | 0.00 |
| F29 | 1 | 0.683 0.619 0.999 | 7 | 7.728 | -0.728 | 13.80 | 1.49 | 0.00 |
| F30 | 1 | 0.037 0.505 0.743 | 7 | 7.690 | -0.690 | 12.64 | 1.45 | 0.00 |
| F31 | 1 | 0.246 0.711 0.241 | 7 | 7.635 | -0.635 | 16.87 | 1.59 | 0.00 |
| F32 | 1 | 0.643 0.363 0.836 | 7 | 7.712 | -0.712 | 13.98 | 1.49 | 0.00 |
| F33 | 1 | 0.609 0.396 0.437 | 7 | 7.690 | -0.690 | 12.95 | 1.46 | 0.00 |
| F34 | 1 | 0.826 0.896 0.732 | 7 | 7.558 | -0.558 | 17.53 | 1.61 | 0.00 |
| F35 | 1 | 0.933 0.813 0.490 | 7 | 7.626 | -0.626 | 13.38 | 1.47 | -0.07 |
| F36 | 1 | 0.441 0.442 0.147 | 7 | 7.560 | -0.560 | 14.72 | 1.52 | 0.00 |

For an error bar the charges were found again in r²SCAN+U with lighter settings: 500 eV, a 2×1×1 mesh, a grid of 80×160×162 points and no rVV10.

```
* Integrated atomic properties
# Integrable properties 1 to 4
# Id   cp   ncp   Name  Z   mult     Volume            Pop             Lap          electrons
  1    1    1      F    9   --   8.80289941E+01  9.66667998E+00  5.96806434E-02  7.66352680E+00
  2    2    2      F    9   --   9.44632866E+01  9.65715469E+00  1.65242307E+00  7.69765057E+00
  3    3    3      F    9   --   1.14946578E+02  9.68138783E+00  3.71334190E+00  7.66401937E+00
  4    4    4      F    9   --   1.03527022E+02  9.77413250E+00  3.27438103E+00  7.69504048E+00
  5    5    5      F    9   --   9.84220330E+01  9.57770804E+00 -6.80087153E+00  7.64027607E+00
  6    6    6      F    9   --   8.63716114E+01  9.68365032E+00 -4.37393067E-01  7.74000095E+00
  7    7    7      F    9   --   1.00409168E+02  9.71914204E+00 -1.84249424E-01  7.72983810E+00
  8    8    8      F    9   --   1.00332394E+02  9.74928492E+00  4.83175989E+00  7.72674797E+00
  9    9    9      F    9   --   1.13214732E+02  9.64624749E+00 -1.40096049E+01  7.67052744E+00
  10   10   10     F    9   --   1.02820240E+02  9.63116919E+00  9.50168799E-01  7.68480772E+00
  11   11   11     F    9   --   9.32406861E+01  9.71579850E+00  4.29861975E-01  7.71993080E+00
  12   12   12     F    9   --   1.12983245E+02  9.73655633E+00  8.90265238E+00  7.67296472E+00
  13   13   13     F    9   --   9.05194522E+01  9.64057331E+00  9.59409327E-01  7.68083675E+00
  14   14   14     F    9   --   1.07544114E+02  9.62143435E+00  3.92142141E+00  7.64094245E+00
  15   15   15     F    9   --   9.92551998E+01  9.59773828E+00 -6.96388176E-01  7.60092784E+00
  16   16   16     F    9   --   8.64684016E+01  9.62949212E+00  2.35977599E-01  7.64820224E+00
  17   17   17     F    9   --   1.00016842E+02  9.66105955E+00 -5.70170291E-01  7.68052650E+00
  18   18   18     F    9   --   9.21726147E+01  9.83310342E+00 -5.20336420E-03  7.72429747E+00
  19   19   19     F    9   --   1.10661369E+02  9.66869967E+00  1.79993477E+00  7.57537667E+00
  20   20   20     F    9   --   1.13038832E+02  9.52989772E+00  7.14535055E-01  7.58313582E+00
  21   21   21     F    9   --   1.09065120E+02  9.56571223E+00 -4.96203002E+00  7.59442068E+00
  22   22   22     F    9   --   8.87577564E+01  9.63970631E+00  1.12068520E+00  7.68382210E+00
  23   23   23     F    9   --   1.00135232E+02  9.51979337E+00  1.00720578E+00  7.56919361E+00
  24   24   24     F    9   --   8.92504142E+01  9.66799384E+00 -4.99284718E-01  7.67788314E+00
  25   25   25     F    9   --   9.04739628E+01  9.73440260E+00  1.26310189E+00  7.69615845E+00
  26   26   26     F    9   --   9.51870389E+01  9.67966692E+00 -5.35543059E+00  7.69904165E+00
  27   27   27     F    9   --   1.27106440E+02  9.53249140E+00  1.27587684E+00  7.55112413E+00
  28   28   28     F    9   --   9.62552709E+01  9.63035622E+00 -1.20853501E-01  7.69199328E+00
  29   29   29     F    9   --   9.29085970E+01  9.76205770E+00 -2.48740137E-01  7.72791645E+00
  30   30   30     F    9   --   8.50436641E+01  9.66755799E+00  2.20244220E-01  7.68815033E+00
  31   31   31     F    9   --   1.13658761E+02  9.65119747E+00 -3.21285499E+01  7.63450144E+00
  32   32   32     F    9   --   9.43215538E+01  9.65247706E+00 -9.43624671E-01  7.71102475E+00
  33   33   33     F    9   --   8.71787904E+01  9.64400861E+00 -2.47559155E+00  7.68919782E+00
  34   34   34     F    9   --   1.17882284E+02  9.52689513E+00  1.29943781E-01  7.55548267E+00
  35   35   35     F    9   --   9.03837711E+01  9.59518245E+00 -1.85080896E+00  7.62670985E+00
  36   36   36     F    9   --   9.92476619E+01  9.52569707E+00 -4.01883348E+00  7.55715936E+00
  37   37   37     Ti   22  --   4.46086447E+01  1.92974434E+01 -1.74857832E+00  9.47393009E+00
  38   38   38     Ti   22  --   4.55018700E+01  2.02420886E+01  6.80957572E+00  9.48406922E+00
  39   39   39     Ti   22  --   4.49063905E+01  1.85331607E+01 -2.10006123E-01  9.47245201E+00
  40   40   40     Ti   22  --   4.69344084E+01  1.95973226E+01  8.04449015E-03  9.48878674E+00
  41   41   41     Ti   22  --   4.63755789E+01  1.87775334E+01 -1.35937649E+00  9.50675795E+00
  42   42   42     Ti   22  --   4.70942203E+01  1.89634694E+01  1.68468261E+00  9.51494181E+00
  43   43   43     Co   27  --   6.00558153E+01  2.55989633E+01  1.57148065E+00  1.53769894E+01
  44   44   44     Sb   51  --   5.65156517E+01  4.68836688E+01  1.15810234E+00  1.16409741E+01
  45   45   45     Yb   70  --   7.89083641E+01  6.32097182E+01 -4.29923480E+00  2.15845916E+01
  46   46   46     Au   79  --   1.33566669E+02  8.07769011E+01  3.59591656E+01  1.76608799E+01
  47    --   --    ??   --  --   1.14050273E-01  2.08844939E-04  2.39488673E-01  2.08856729E-04
  48    --   --    ??   --  --   1.43521208E-01  1.95767957E-04 -5.89985781E-02  1.95771431E-04
  49    --   --    ??   --  --   1.67879767E-01  2.39747531E-04  4.01246295E-02  2.39748095E-04
  50    --   --    ??   --  --   7.13339104E-01  3.21470003E-04 -4.07957560E-01  3.21471082E-04
  51    --   --    ??   --  --   8.67014583E-01  3.64062064E-04  1.31853610E-01  3.64091788E-04
  52    --   --    ??   --  --   5.78844932E-01  2.68082068E-04 -6.36956333E-02  2.68084599E-04
  53    --   --    ??   --  --   8.12689391E-01  2.57266328E-04  3.78418271E-02  2.57294088E-04
  54    --   --    ??   --  --   2.37469553E-01  9.70053574E-05 -6.48489678E-03  9.70082926E-05
  55    --   --    ??   --  --   8.39562904E-01  2.72281594E-04 -6.08744924E-01  2.72336831E-04
  56    --   --    ??   --  --   9.64264815E-02  3.44014837E-05 -3.03926873E-02  3.44042778E-05
  57    --   --    ??   --  --   7.51361527E-02  1.53707981E-05 -1.86751654E-03  1.53720984E-05
------------------------------------------------------------------------------------------------
  Sum                            4.19440668E+03  6.79298650E+02 -4.58369584E-12  3.99000004E+02
```

critic2 took 10.3 s, reading the grids included, with 16 threads (AMD EPYC).

Then they were found with those settings in the hybrid HSE06, with no U.

```
       N       E                     dE             d eps       ncg     rms          rms(c)
DAV:   1    -0.353757105077E+03   -0.35376E+03   -0.49144E+00  3288   0.352E+01    0.119E+01
DAV:   2    -0.353772227233E+03   -0.15122E-01   -0.15349E+00  3584   0.110E+01    0.163E+01
DAV:   3    -0.353746477177E+03    0.25750E-01   -0.52268E-01  3432   0.624E+00    0.142E+01
DAV:   4    -0.353744960135E+03    0.15170E-02   -0.99128E-02  2888   0.625E+00    0.102E+01
DAV:   5    -0.353751256914E+03   -0.62968E-02   -0.11375E-01  3312   0.186E+00    0.899E+00
DAV:   6    -0.353750941010E+03    0.31590E-03   -0.20212E-02  2736   0.126E+00    0.658E+00
DAV:   7    -0.353750199237E+03    0.74177E-03   -0.53256E-03  1776   0.148E+00    0.533E+00
DAV:   8    -0.353749863330E+03    0.33591E-03   -0.39326E-03  1528   0.698E-01    0.419E+00
DAV:   9    -0.353749845335E+03    0.17995E-04   -0.37332E-03  1600   0.633E-01    0.326E+00
DAV:  10    -0.353749774369E+03    0.70966E-04   -0.12549E-03  1280   0.598E-01    0.243E+00
DAV:  11    -0.353749780717E+03   -0.63478E-05   -0.12956E-03  1256   0.577E-01    0.184E+00
DAV:  12    -0.353749809864E+03   -0.29147E-04   -0.99459E-04  1136   0.531E-01    0.142E+00
DAV:  13    -0.353749898437E+03   -0.88573E-04   -0.12571E-03  1144   0.493E-01    0.109E+00
DAV:  14    -0.353749954613E+03   -0.56176E-04   -0.70899E-04  1048   0.479E-01
   1 F= -.35374995E+03 E0= -.35374995E+03  d E =-.179303E-23  mag=     3.0000
```

```
* Integrated atomic properties
# Integrable properties 1 to 4
# Id   cp   ncp   Name  Z   mult     Volume            Pop             Lap          electrons
  1    1    1      F    9   --   8.82000965E+01  9.68690063E+00 -5.36073847E-02  7.68372433E+00
  2    2    2      F    9   --   9.45252492E+01  9.67579781E+00  1.88471678E+00  7.71649839E+00
  3    3    3      F    9   --   1.15081567E+02  9.70116956E+00  3.79236883E+00  7.68366009E+00
  4    4    4      F    9   --   1.03537625E+02  9.78889855E+00  3.55394631E+00  7.70963160E+00
  5    5    5      F    9   --   9.88523839E+01  9.59900244E+00 -7.73642398E+00  7.66141580E+00
  6    6    6      F    9   --   8.64497165E+01  9.69840476E+00  1.12649885E-01  7.75475606E+00
  7    7    7      F    9   --   1.00303017E+02  9.72270804E+00 -5.76612900E-01  7.73260015E+00
  8    8    8      F    9   --   1.00499671E+02  9.75463386E+00  4.28096831E+00  7.73180142E+00
  9    9    9      F    9   --   1.13265227E+02  9.64991512E+00 -1.42740846E+01  7.67355258E+00
  10   10   10     F    9   --   1.02862467E+02  9.63539334E+00  1.11593311E+00  7.68842701E+00
  11   11   11     F    9   --   9.31480876E+01  9.71928001E+00  3.65133184E-01  7.72266074E+00
  12   12   12     F    9   --   1.13056252E+02  9.74060562E+00  8.41844574E+00  7.67618574E+00
  13   13   13     F    9   --   9.06234232E+01  9.65905994E+00  9.16733682E-01  7.69948350E+00
  14   14   14     F    9   --   1.07909362E+02  9.64483126E+00  3.64064325E+00  7.66391217E+00
  15   15   15     F    9   --   9.94843015E+01  9.61935372E+00 -5.92654905E-01  7.62228103E+00
  16   16   16     F    9   --   8.67876691E+01  9.65237787E+00  2.62273649E-01  7.67087967E+00
  17   17   17     F    9   --   1.00246354E+02  9.67813441E+00 -5.82514086E-01  7.69809884E+00
  18   18   18     F    9   --   9.22133466E+01  9.84821997E+00  8.67325487E-02  7.73961800E+00
  19   19   19     F    9   --   1.11033206E+02  9.69250604E+00  1.78126037E+00  7.59894664E+00
  20   20   20     F    9   --   1.13342651E+02  9.55168922E+00  8.99311101E-01  7.60454420E+00
  21   21   21     F    9   --   1.09609071E+02  9.58790099E+00 -4.23355125E+00  7.61708158E+00
  22   22   22     F    9   --   8.87628288E+01  9.65527296E+00  1.03642152E+00  7.69912142E+00
  23   23   23     F    9   --   1.00475638E+02  9.54171279E+00  1.24168770E+00  7.59096414E+00
  24   24   24     F    9   --   8.93260268E+01  9.68461328E+00 -5.35125450E-01  7.69417907E+00
  25   25   25     F    9   --   9.06299446E+01  9.75332753E+00  2.64769485E+00  7.71540294E+00
  26   26   26     F    9   --   9.52107277E+01  9.69354725E+00 -5.15537014E+00  7.71264600E+00
  27   27   27     F    9   --   1.27708614E+02  9.55480685E+00  1.24144537E+00  7.57333619E+00
  28   28   28     F    9   --   9.62998329E+01  9.64900448E+00 -1.06563415E-01  7.71048045E+00
  29   29   29     F    9   --   9.29824855E+01  9.77691856E+00 -1.84914665E-01  7.74280282E+00
  30   30   30     F    9   --   8.51559679E+01  9.68415103E+00  1.79032239E-01  7.70514733E+00
  31   31   31     F    9   --   1.14059848E+02  9.67338806E+00 -3.03290080E+01  7.65641085E+00
  32   32   32     F    9   --   9.44245296E+01  9.66883794E+00 -8.94204106E-01  7.72760718E+00
  33   33   33     F    9   --   8.72021889E+01  9.66235594E+00 -1.78792740E+00  7.70768255E+00
  34   34   34     F    9   --   1.18501373E+02  9.55015972E+00  1.45228083E-01  7.57852548E+00
  35   35   35     F    9   --   9.05567309E+01  9.61630898E+00 -1.81028755E+00  7.64754321E+00
  36   36   36     F    9   --   9.96900246E+01  9.54833608E+00 -5.51241744E+00  7.57976434E+00
  37   37   37     Ti   22  --   4.39599837E+01  1.92123608E+01 -1.72891033E+00  9.38927939E+00
  38   38   38     Ti   22  --   4.48317661E+01  2.01559533E+01  6.00410972E+00  9.39820676E+00
  39   39   39     Ti   22  --   4.42727711E+01  1.84488372E+01 -1.92372546E-01  9.38845105E+00
  40   40   40     Ti   22  --   4.62122706E+01  1.95121773E+01 -1.02434794E+00  9.40416029E+00
  41   41   41     Ti   22  --   4.56757892E+01  1.86927345E+01 -1.32355785E+00  9.42225156E+00
  42   42   42     Ti   22  --   4.64128249E+01  1.88803270E+01  1.51553721E+00  9.43216902E+00
  43   43   43     Co   27  --   6.02386548E+01  2.55974258E+01  1.44732219E+00  1.53751450E+01
  44   44   44     Sb   51  --   5.61279986E+01  4.68669371E+01  1.92951516E+00  1.16240892E+01
  45   45   45     Yb   70  --   7.85627902E+01  6.31774147E+01 -3.48742048E+00  2.15542179E+01
  46   46   46     Au   79  --   1.31690931E+02  8.07334117E+01  3.40669636E+01  1.76186168E+01
  47    --   --    ??   --  --   1.32657426E-01  1.70857358E-04 -7.67554096E-03  1.70939857E-04
  48    --   --    ??   --  --   1.14050198E-01  1.90331123E-04  2.41637080E-01  1.91943131E-04
  49    --   --    ??   --  --   1.73158596E-01  2.30750498E-04  5.19858729E-02  2.30614502E-04
  50    --   --    ??   --  --   7.26807594E-01  3.03397202E-04 -3.94384990E-01  3.06733629E-04
  51    --   --    ??   --  --   8.83065519E-01  3.44813274E-04  1.32586908E-01  3.50448703E-04
  52    --   --    ??   --  --   5.69711479E-01  2.53982161E-04 -5.86074332E-02  2.52934878E-04
  53    --   --    ??   --  --   8.14797185E-01  2.48748840E-04  3.35021773E-02  2.45279398E-04
  54    --   --    ??   --  --   8.40750763E-01  2.55718691E-04 -4.61413678E-01  2.53992191E-04
  55    --   --    ??   --  --   8.34264179E-02  2.80895105E-05  1.65374799E-02  2.79184084E-05
  56    --   --    ??   --  --   6.49674917E-02  1.26223357E-05  1.63408630E-03  1.23092193E-05
------------------------------------------------------------------------------------------------
  Sum                            4.19440668E+03  6.79299143E+02 -7.69739936E-12  3.99000004E+02
```

The error bar is the root of the sum of the squares of the two changes in each element's mean. It covers the settings and the choice between these two functionals, and not the choice of how to divide space.

| Element | First run (e) | Lighter settings (e) | HSE06 (e) | ± |
| --- | --- | --- | --- | --- |
| Yb | +2.414 | +2.415 | +2.446 | 0.030 |
| Ti | +2.514 | +2.510 | +2.594 | 0.084 |
| Co | +1.622 | +1.623 | +1.625 | 0.002 |
| Sb | +3.357 | +3.359 | +3.376 | 0.017 |
| Au | +1.335 | +1.339 | +1.381 | 0.043 |
| F | -0.661 | -0.661 | -0.678 | 0.017 |

Hirshfeld's rule divides space otherwise. It shares the density at each point among the atoms in proportion to their free, neutral densities, and usually gives smaller charges. Here it was applied to the smooth valence density of the first run.

```
* Integrated atomic properties
# Integrable properties 1 to 4
# Id   cp   ncp   Name  Z   mult     Volume            Pop             Lap          electrons
  1    1    1      F    9   --   6.10099005E+01  9.15998269E+00 -2.09859492E+00  7.17252776E+00
  2    2    2      F    9   --   6.48579177E+01  9.20661751E+00 -2.10703269E+00  7.19171951E+00
  3    3    3      F    9   --   7.22759463E+01  9.14210180E+00 -2.08989627E+00  7.17095028E+00
  4    4    4      F    9   --   6.80185590E+01  9.19046727E+00 -2.08554583E+00  7.18771079E+00
  5    5    5      F    9   --   6.67571251E+01  9.18341559E+00 -1.91667752E+00  7.18370057E+00
  6    6    6      F    9   --   5.95038465E+01  9.32365276E+00 -2.09567293E+00  7.24344233E+00
  7    7    7      F    9   --   6.62860788E+01  9.15310210E+00 -2.25654522E+00  7.15552815E+00
  8    8    8      F    9   --   6.89074346E+01  9.23677059E+00 -2.14261025E+00  7.18313155E+00
  9    9    9      F    9   --   8.05024305E+01  9.17606019E+00 -1.80570237E+00  7.18273695E+00
  10   10   10     F    9   --   7.39301975E+01  9.15351494E+00 -1.91784174E+00  7.17494821E+00
  11   11   11     F    9   --   6.40007365E+01  9.21130688E+00 -2.27587983E+00  7.14612616E+00
  12   12   12     F    9   --   8.07671565E+01  9.30685368E+00 -1.89776144E+00  7.16970541E+00
  13   13   13     F    9   --   6.27658479E+01  9.18817847E+00 -2.02364811E+00  7.20640930E+00
  14   14   14     F    9   --   7.28845299E+01  9.23690828E+00 -1.85024387E+00  7.20200161E+00
  15   15   15     F    9   --   7.14758950E+01  9.22437944E+00 -1.63645830E+00  7.20997289E+00
  16   16   16     F    9   --   6.17239315E+01  9.18411234E+00 -1.92008547E+00  7.19626951E+00
  17   17   17     F    9   --   6.53991684E+01  9.18807522E+00 -2.05523975E+00  7.19462932E+00
  18   18   18     F    9   --   6.24984860E+01  9.26845746E+00 -2.07690257E+00  7.22981813E+00
  19   19   19     F    9   --   7.81179483E+01  9.21422613E+00 -1.59960401E+00  7.18993971E+00
  20   20   20     F    9   --   7.83688646E+01  9.16012161E+00 -1.60833742E+00  7.19364028E+00
  21   21   21     F    9   --   7.53609936E+01  9.16295181E+00 -1.68313410E+00  7.19337619E+00
  22   22   22     F    9   --   6.06460297E+01  9.15323207E+00 -2.10510444E+00  7.17911354E+00
  23   23   23     F    9   --   7.39975604E+01  9.16013353E+00 -1.59357249E+00  7.18609873E+00
  24   24   24     F    9   --   6.06587523E+01  9.16892778E+00 -2.10859617E+00  7.17310291E+00
  25   25   25     F    9   --   6.24855318E+01  9.16489508E+00 -2.13048443E+00  7.18582943E+00
  26   26   26     F    9   --   6.41026752E+01  9.20715133E+00 -2.10240475E+00  7.18731387E+00
  27   27   27     F    9   --   8.64857767E+01  9.24585750E+00 -1.56861890E+00  7.17251414E+00
  28   28   28     F    9   --   6.36343863E+01  9.14189648E+00 -2.19651128E+00  7.17343390E+00
  29   29   29     F    9   --   6.23547866E+01  9.24043928E+00 -2.07997972E+00  7.23570342E+00
  30   30   30     F    9   --   5.93678980E+01  9.17495698E+00 -2.08124833E+00  7.20227657E+00
  31   31   31     F    9   --   7.68465725E+01  9.19050374E+00 -1.70417170E+00  7.22281132E+00
  32   32   32     F    9   --   6.30540386E+01  9.19453151E+00 -2.09029294E+00  7.21464345E+00
  33   33   33     F    9   --   6.02848573E+01  9.15699969E+00 -2.16149468E+00  7.18100360E+00
  34   34   34     F    9   --   8.37242485E+01  9.16401222E+00 -1.52323160E+00  7.18395042E+00
  35   35   35     F    9   --   6.33903099E+01  9.17178167E+00 -1.89937541E+00  7.17482634E+00
  36   36   36     F    9   --   7.08443163E+01  9.12806475E+00 -1.66317791E+00  7.16073381E+00
  37   37   37     Ti   22  --   1.66780083E+02  2.10449349E+01  7.64886927E+00  1.13162616E+01
  38   38   38     Ti   22  --   1.56703783E+02  2.10220025E+01  7.84172800E+00  1.13426677E+01
  39   39   39     Ti   22  --   1.57792343E+02  2.07493963E+01  7.72732243E+00  1.13224562E+01
  40   40   40     Ti   22  --   1.86700277E+02  2.09366875E+01  7.55190429E+00  1.12995055E+01
  41   41   41     Ti   22  --   1.93757099E+02  2.08396084E+01  7.69087780E+00  1.13360996E+01
  42   42   42     Ti   22  --   1.79701300E+02  2.12065715E+01  7.71260279E+00  1.13577388E+01
  43   43   43     Co   27  --   1.37688811E+02  2.63140962E+01  5.00735192E+00  1.65785084E+01
  44   44   44     Sb   51  --   1.81467807E+02  4.85208885E+01  9.26488251E+00  1.41577893E+01
  45   45   45     Yb   70  --   1.89602856E+02  6.73642731E+01  6.84598526E+00  2.31471087E+01
  46   46   46     Au   79  --   1.76921585E+02  7.71316027E+01  2.86015508E+00  1.83302231E+01
------------------------------------------------------------------------------------------------
  Sum                            4.19440668E+03  6.76064702E+02  1.09627418E-10  3.98999999E+02
```

critic2 took 12.3 s, reading the grids included, with 16 threads (AMD EPYC).

| Element | Valence | Mean N | Hirshfeld charge (e) | Bader charge (e) |
| --- | --- | --- | --- | --- |
| Yb | 24 | 23.147 | +0.853 | +2.414 |
| Ti | 12 | 11.329 | +0.671 | +2.514 |
| Co | 17 | 16.578 | +0.422 | +1.622 |
| Sb | 15 | 14.158 | +0.842 | +3.357 |
| Au | 19 | 18.330 | +0.670 | +1.335 |
| F | 7 | 7.189 | -0.189 | -0.661 |

The nominal charges are oxidation states that were assumed with the composition, and not calculated, so they need not be this structure's. Against them the mean Bader charges are Yb +2.41 for +3 (80%), Ti +2.51 for +4 (63%), Co +1.62 for +3 (54%), Sb +3.36 for +3 (112%), Au +1.33 for +3 (44%) and F -0.66 for -1 (66%).

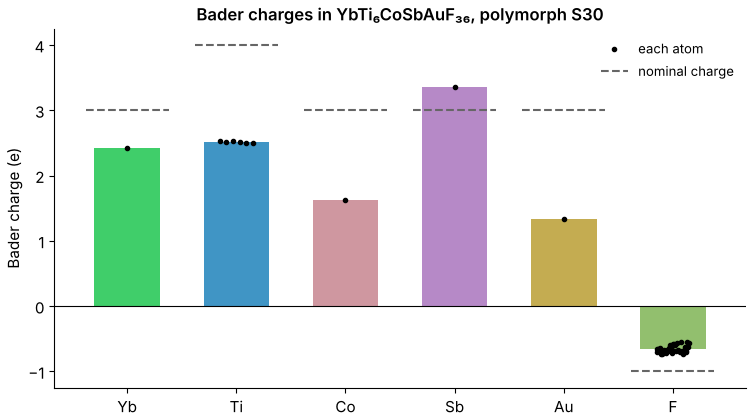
The Bader charge of each atom (dots) and each element's mean (bars), with the assumed nominal charges (dashed).

Neighbours are pairs with no third atom in the sphere that they span, and within 1.2 times either atom's nearest distance, with each distance scaled by the two covalent radii. A contact with under a fifth of the density of the densest one between the same elements is left out, as is one whose line dips twice. Along each pair's straight line the density of all electrons was interpolated, and its least value found. That lies close to the bond critical point of an unbent bond. It is low where closed shells touch, and higher where electrons are shared. Its place divides the distance into two radii.

| Pair | Distance (Å) | In the cell | Least density (e/Å³) | First radius (Å) | Second radius (Å) |
| --- | --- | --- | --- | --- | --- |
| Sb–F9 | 1.867 | 1 | 1.005 | 0.95 | 0.91 |
| Sb–F12 | 1.869 | 1 | 1.002 | 0.95 | 0.92 |
| Sb–F10 | 1.873 | 1 | 0.987 | 0.96 | 0.92 |
| Sb–F8 | 1.929 | 1 | 0.847 | 0.98 | 0.95 |
| Sb–F7 | 1.941 | 1 | 0.817 | 1.01 | 0.93 |
| Sb–F11 | 1.947 | 1 | 0.807 | 0.99 | 0.95 |
| Ti5–F34 | 1.735 | 1 | 1.183 | 0.88 | 0.85 |
| Ti2–F36 | 1.737 | 1 | 1.175 | 0.89 | 0.85 |
| Ti4–F27 | 1.738 | 1 | 1.176 | 0.89 | 0.85 |
| Ti6–F20 | 1.748 | 1 | 1.136 | 0.89 | 0.86 |
| Ti3–F23 | 1.751 | 1 | 1.134 | 0.89 | 0.86 |
| Ti5–F19 | 1.756 | 1 | 1.119 | 0.90 | 0.86 |
| Ti6–F15 | 1.764 | 1 | 1.088 | 0.90 | 0.86 |
| Ti1–F21 | 1.766 | 1 | 1.077 | 0.90 | 0.87 |
| Ti6–F31 | 1.800 | 1 | 0.977 | 0.92 | 0.88 |
| Ti3–F1 | 1.817 | 1 | 0.922 | 0.93 | 0.89 |
| Ti1–F17 | 1.836 | 1 | 0.861 | 0.94 | 0.90 |
| Ti4–F3 | 1.837 | 1 | 0.867 | 0.94 | 0.90 |
| Ti1–F30 | 1.841 | 1 | 0.847 | 0.94 | 0.90 |
| Ti2–F24 | 1.844 | 1 | 0.844 | 0.94 | 0.90 |
| Ti4–F13 | 1.851 | 1 | 0.835 | 0.94 | 0.91 |
| Ti1–F33 | 1.870 | 1 | 0.781 | 0.95 | 0.92 |
| Ti2–F22 | 1.871 | 1 | 0.786 | 0.95 | 0.92 |
| Ti5–F35 | 1.880 | 1 | 0.754 | 0.96 | 0.92 |
| Ti3–F32 | 1.886 | 1 | 0.749 | 0.96 | 0.92 |
| Ti2–F16 | 1.896 | 1 | 0.723 | 0.97 | 0.93 |
| Ti5–F28 | 1.899 | 1 | 0.708 | 0.97 | 0.93 |
| Ti2–F5 | 1.904 | 1 | 0.705 | 0.97 | 0.93 |
| Ti3–F26 | 1.917 | 1 | 0.693 | 0.98 | 0.94 |
| Ti4–F4 | 1.917 | 1 | 0.696 | 0.98 | 0.94 |
| Ti6–F29 | 1.925 | 1 | 0.659 | 0.98 | 0.94 |
| Ti3–F18 | 1.928 | 1 | 0.667 | 0.98 | 0.94 |
| Ti5–F14 | 1.928 | 1 | 0.661 | 0.98 | 0.94 |
| Ti6–F6 | 1.940 | 1 | 0.637 | 0.97 | 0.97 |
| Ti1–F2 | 1.945 | 1 | 0.658 | 0.99 | 0.95 |
| Ti1–F25 | 1.970 | 1 | 0.606 | 0.98 | 0.98 |
| Ti3–F28 | 1.988 | 1 | 0.548 | 0.99 | 0.99 |
| Ti4–F25 | 2.015 | 1 | 0.532 | 1.01 | 1.01 |
| Ti4–F2 | 2.041 | 1 | 0.498 | 1.02 | 1.02 |
| Ti2–F33 | 2.059 | 1 | 0.451 | 1.03 | 1.03 |
| Au–F35 | 2.075 | 1 | 0.626 | 1.12 | 0.95 |
| Au–F5 | 2.089 | 1 | 0.603 | 1.13 | 0.96 |
| Au–F14 | 2.133 | 1 | 0.549 | 1.15 | 0.98 |
| Au–F16 | 2.184 | 1 | 0.478 | 1.18 | 1.00 |
| Co–F26 | 1.943 | 1 | 0.531 | 0.95 | 0.99 |
| Co–F22 | 1.974 | 1 | 0.477 | 0.97 | 1.01 |
| Co–F4 | 1.974 | 1 | 0.483 | 0.97 | 1.01 |
| Co–F11 | 1.998 | 1 | 0.445 | 0.98 | 1.02 |
| Co–F24 | 2.030 | 1 | 0.411 | 0.99 | 1.04 |
| Co–F7 | 2.118 | 1 | 0.316 | 1.04 | 1.08 |
| Yb–F29 | 2.135 | 1 | 0.503 | 1.13 | 1.00 |
| Yb–F18 | 2.160 | 1 | 0.472 | 1.14 | 1.02 |
| Yb–F30 | 2.195 | 1 | 0.426 | 1.16 | 1.03 |
| Yb–F6 | 2.198 | 1 | 0.426 | 1.16 | 1.03 |
| Yb–F32 | 2.246 | 1 | 0.374 | 1.19 | 1.06 |
| Yb–F17 | 2.257 | 1 | 0.361 | 1.20 | 1.06 |
| Yb–F13 | 2.379 | 1 | 0.261 | 1.26 | 1.12 |
| Yb–F8 | 2.429 | 1 | 0.226 | 1.26 | 1.17 |

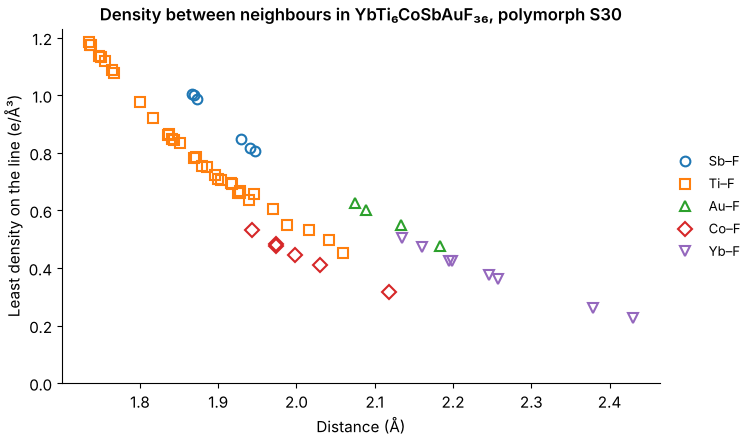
The least electron density on the straight line between each pair of neighbours, against their distance.

This is the density in e/Å³ along the densest contact of each pair of elements, against the share of the way from the first atom to the second.

| Share | Sb–F, 1.87 Å | Ti–F, 1.74 Å | Au–F, 2.07 Å | Co–F, 1.94 Å | Yb–F, 2.13 Å |
| --- | --- | --- | --- | --- | --- |
| 0.15 | 42 | 19.4 | 69.3 | 28.6 | 68.4 |
| 0.20 | 27.2 | 10.4 | 21.4 | 16.8 | 19.6 |
| 0.25 | 16 | 7.88 | 10.7 | 8.16 | 8.28 |
| 0.30 | 8 | 5.31 | 5.64 | 3.74 | 4.39 |
| 0.35 | 3.84 | 3.31 | 2.93 | 1.76 | 2.4 |
| 0.40 | 1.99 | 2.06 | 1.58 | 0.92 | 1.3 |
| 0.45 | 1.25 | 1.42 | 0.938 | 0.597 | 0.747 |
| 0.50 | 1.01 | 1.19 | 0.674 | 0.532 | 0.535 |
| 0.55 | 1.06 | 1.27 | 0.633 | 0.63 | 0.515 |
| 0.60 | 1.33 | 1.63 | 0.773 | 0.902 | 0.663 |
| 0.65 | 1.85 | 2.3 | 1.14 | 1.42 | 1.03 |
| 0.70 | 2.73 | 3.42 | 1.85 | 2.31 | 1.73 |
| 0.75 | 4.17 | 5.17 | 3.13 | 3.83 | 3 |
| 0.80 | 6.37 | 7.69 | 5.32 | 6.29 | 5.21 |
| 0.85 | 9.32 | 10.9 | 8.6 | 9.73 | 8.64 |

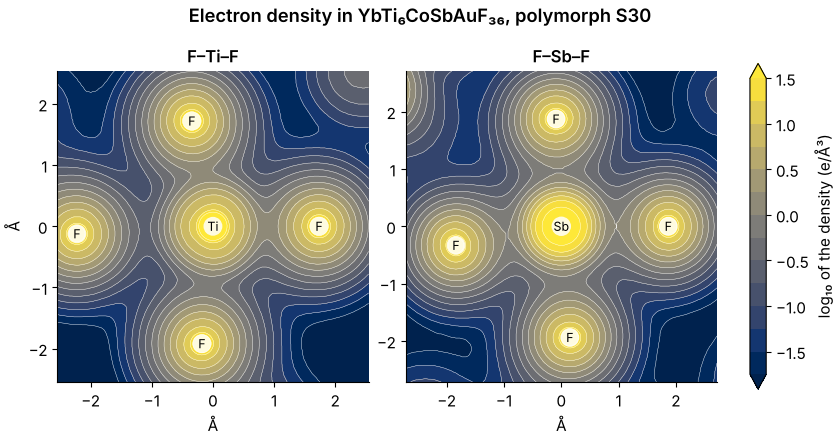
The density of all electrons in planes through F–Ti–F and F–Sb–F, with contours a quarter of a decade apart. Atoms within 0.35 Å of a plane are labelled.

The electron localisation function, ELF, is near 1 where electrons pair, 0.5 in a uniform gas, and near 0 between closed shells. It was found from the smooth valence orbitals, as the mean of the two spins', on a grid of 36×70×70 points, so it is only qualitative near a nucleus, and means nothing inside the cores. These are its values along the same lines.

| Share | Sb–F | Ti–F | Au–F | Co–F | Yb–F |
| --- | --- | --- | --- | --- | --- |
| 0.25 | 0.04 | 0.81 | 0.57 | 0.51 | 0.84 |
| 0.30 | 0.10 | 0.79 | 0.50 | 0.37 | 0.79 |
| 0.35 | 0.17 | 0.67 | 0.39 | 0.23 | 0.66 |
| 0.40 | 0.24 | 0.48 | 0.28 | 0.13 | 0.45 |
| 0.45 | 0.28 | 0.28 | 0.18 | 0.07 | 0.22 |
| 0.50 | 0.34 | 0.23 | 0.13 | 0.10 | 0.11 |
| 0.55 | 0.46 | 0.35 | 0.19 | 0.30 | 0.14 |
| 0.60 | 0.62 | 0.57 | 0.40 | 0.58 | 0.36 |
| 0.65 | 0.73 | 0.74 | 0.65 | 0.77 | 0.66 |
| 0.70 | 0.77 | 0.80 | 0.79 | 0.83 | 0.80 |
| 0.75 | 0.76 | 0.78 | 0.81 | 0.82 | 0.83 |

| Pair | Mean ELF where the density is least |
| --- | --- |
| Sb–F | 0.33 |
| Ti–F | 0.18 |
| Au–F | 0.16 |
| Co–F | 0.08 |
| Yb–F | 0.08 |

Its maxima above 0.6 that lie over 0.45 Å from every nucleus mark bonding pairs, lone pairs, or the closed outer shell of an anion or a cation. One this close to a heavy atom can lie inside its core. In a void with almost no density the function is unreliable. Those over 0.5 Å beyond the nearest atom's covalent radius aren't listed. This is the highest beside each site.

| Nearest site | ELF | Fractional position | Distance (Å) | Next nearest | Its distance (Å) |
| --- | --- | --- | --- | --- | --- |
| Ti6 | 0.87 | 0.972 0.643 0.129 | 0.52 | F31 | 1.72 |
| Ti5 | 0.87 | 0.861 0.986 0.600 | 0.50 | F3 | 1.73 |
| F11 | 0.86 | 0.722 0.986 0.957 | 0.57 | Sb | 2.19 |
| Ti2 | 0.86 | 0.583 0.414 0.314 | 0.52 | F33 | 1.55 |
| F5 | 0.86 | 0.528 0.600 0.457 | 0.53 | Ti2 | 2.14 |
| F9 | 0.86 | 0.417 0.929 0.814 | 0.55 | Sb | 2.06 |
| F35 | 0.86 | 0.889 0.800 0.443 | 0.53 | F15 | 2.08 |
| F8 | 0.86 | 0.528 0.729 0.843 | 0.55 | Sb | 2.16 |
| F12 | 0.86 | 0.417 0.929 0.157 | 0.55 | Sb | 2.10 |
| F10 | 0.86 | 0.944 0.814 0.914 | 0.53 | Sb | 2.10 |
| F14 | 0.86 | 0.500 0.914 0.514 | 0.54 | Ti5 | 2.13 |
| F7 | 0.86 | 0.306 0.100 0.086 | 0.56 | Sb | 2.21 |
| Ti4 | 0.86 | 0.083 0.229 0.457 | 0.54 | F25 | 1.57 |
| F16 | 0.86 | 0.944 0.486 0.343 | 0.54 | Ti2 | 2.09 |
| F26 | 0.86 | 0.083 0.229 0.014 | 0.56 | Co | 2.11 |
| Ti3 | 0.86 | 0.778 0.243 0.886 | 0.48 | F28 | 1.53 |
| F2 | 0.86 | 0.694 0.257 0.586 | 0.56 | Ti1 | 2.27 |
| F25 | 0.85 | 0.167 0.400 0.471 | 0.56 | F22 | 2.27 |
| Yb | 0.85 | 0.278 0.471 0.814 | 0.54 | F30 | 1.72 |
| F31 | 0.85 | 0.333 0.700 0.229 | 0.53 | Ti6 | 2.17 |
| F33 | 0.85 | 0.556 0.343 0.414 | 0.54 | Ti1 | 2.16 |
| F23 | 0.85 | 0.472 0.171 0.957 | 0.55 | Ti3 | 2.22 |
| F27 | 0.85 | 0.333 0.114 0.357 | 0.54 | Ti4 | 2.17 |
| F19 | 0.85 | 0.250 0.100 0.686 | 0.55 | Ti5 | 2.23 |
| F34 | 0.85 | 0.861 0.871 0.757 | 0.54 | Ti5 | 2.22 |
| F22 | 0.85 | 0.194 0.314 0.300 | 0.53 | Co | 2.01 |
| F36 | 0.85 | 0.389 0.429 0.100 | 0.54 | Ti2 | 2.26 |
| F15 | 0.85 | 0.722 0.643 0.257 | 0.53 | Ti6 | 2.20 |
| Ti1 | 0.85 | 0.889 0.443 0.557 | 0.52 | F25 | 1.47 |
| F18 | 0.85 | 0.139 0.286 0.843 | 0.56 | Ti3 | 2.09 |
| F28 | 0.85 | 0.667 0.129 0.729 | 0.51 | Ti3 | 2.11 |
| F4 | 0.85 | 0.806 0.157 0.300 | 0.55 | Co | 2.06 |
| F3 | 0.85 | 0.778 0.029 0.471 | 0.55 | Ti4 | 2.11 |
| F1 | 0.85 | 0.861 0.457 0.114 | 0.52 | Ti3 | 2.10 |
| F21 | 0.85 | 0.056 0.657 0.629 | 0.54 | Ti1 | 2.15 |
| F32 | 0.85 | 0.667 0.343 0.786 | 0.56 | Ti3 | 2.13 |
| F13 | 0.85 | 0.278 0.257 0.643 | 0.52 | Ti4 | 2.07 |
| F24 | 0.85 | 0.611 0.229 0.157 | 0.51 | Ti2 | 2.09 |
| F20 | 0.85 | 0.056 0.914 0.200 | 0.56 | Ti6 | 2.21 |
| F30 | 0.85 | 0.028 0.557 0.771 | 0.54 | Ti1 | 1.97 |
| F17 | 0.85 | 0.528 0.543 0.686 | 0.57 | Ti1 | 2.15 |
| F29 | 0.85 | 0.667 0.671 0.014 | 0.56 | Ti6 | 2.04 |
| F6 | 0.85 | 0.167 0.643 0.971 | 0.56 | Ti6 | 2.16 |
| Au | 0.67 | 0.222 0.757 0.471 | 0.52 | F14 | 1.78 |

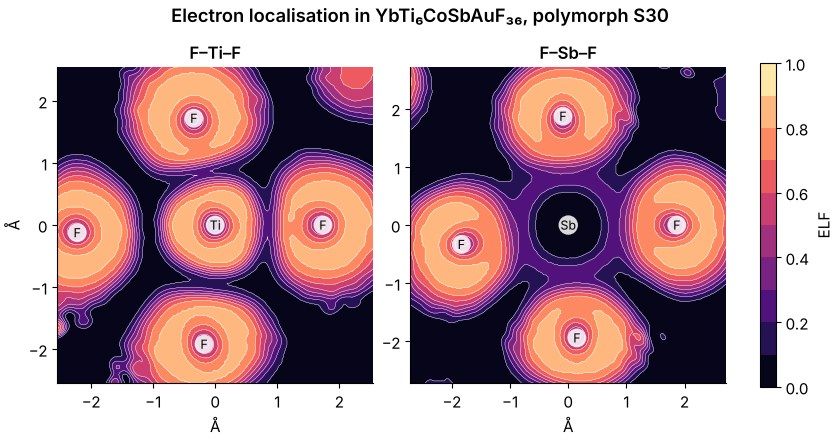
The electron localisation function of the valence electrons in planes through F–Ti–F and F–Sb–F. Atoms within 0.35 Å of a plane are labelled, and values inside their cores mean nothing. Any specks or ragged edges where the density is low are numerical noise.

VASP averages an electron's electrostatic energy in the smooth density over a small sphere round each nucleus. Between atoms of one element, a lower energy tends to bind the core electrons more tightly. It isn't a core level, which also feels exchange and correlation, and the true shape of the atom's own shells inside its sphere. So calculated core levels can split by more or less. These are VASP's values in eV, with the atoms in order of atomic number.

```
 average (electrostatic) potential at core
       1-121.1734       2-121.1539       3-121.4950       4-120.9815       5-121.6534
       6-120.5620       7-121.2596       8-121.2056       9-120.6441      10-120.6747
      11-121.4309      12-120.5875      13-121.0823      14-121.0754      15-120.3067
      16-121.2972      17-121.8235      18-120.9042      19-120.6936      20-120.6180
      21-121.4126      22-121.2152      23-120.7382      24-121.3127      25-121.4754
      26-120.8244      27-121.1039      28-121.5376      29-120.7819      30-121.6772
      31-120.3714      32-121.1125      33-121.6538      34-121.0849      35-121.6110
      36-121.2405      37-110.4171      38-110.1559      39-109.9688      40-110.1814
      41-109.7812      42-109.2015      43 -94.1568      44 -92.1423      45 -80.2230
      46 -98.3973
```

| Site | Energy at the core (eV) | Below the element's mean (eV) | Madelung potential of the Bader charges (V) | Of the nominal charges (V) |
| --- | --- | --- | --- | --- |
| Yb | -80.223 | 0.00 | -21.13 | -28.88 |
| Ti1 | -110.417 | +0.47 | -23.73 | -35.73 |
| Ti2 | -110.156 | +0.20 | -24.40 | -34.91 |
| Ti3 | -109.969 | +0.02 | -24.70 | -37.83 |
| Ti4 | -110.181 | +0.23 | -23.98 | -35.87 |
| Ti5 | -109.781 | -0.17 | -24.50 | -38.08 |
| Ti6 | -109.201 | -0.75 | -24.70 | -39.59 |
| Co | -94.157 | 0.00 | -17.41 | -29.50 |
| Sb | -92.142 | 0.00 | -30.25 | -37.67 |
| Au | -98.397 | 0.00 | -13.56 | -23.59 |
| F1 | -121.173 | +0.07 | +9.88 | +16.93 |
| F2 | -121.154 | +0.05 | +10.41 | +17.64 |
| F3 | -121.495 | +0.39 | +9.45 | +16.45 |
| F4 | -120.981 | -0.12 | +9.29 | +15.87 |
| F5 | -121.653 | +0.55 | +8.59 | +18.81 |
| F6 | -120.562 | -0.54 | +10.39 | +12.07 |
| F7 | -121.260 | +0.15 | +10.42 | +8.81 |
| F8 | -121.206 | +0.10 | +10.55 | +5.61 |
| F9 | -120.644 | -0.46 | +8.76 | +4.79 |
| F10 | -120.675 | -0.43 | +9.37 | +4.00 |
| F11 | -121.431 | +0.33 | +10.60 | +8.29 |
| F12 | -120.588 | -0.52 | +8.96 | +5.11 |
| F13 | -121.082 | -0.02 | +9.85 | +15.33 |
| F14 | -121.075 | -0.03 | +7.55 | +15.47 |
| F15 | -120.307 | -0.80 | +7.05 | +13.86 |
| F16 | -121.297 | +0.19 | +8.73 | +19.00 |
| F17 | -121.823 | +0.72 | +10.44 | +14.64 |
| F18 | -120.904 | -0.20 | +10.16 | +14.34 |
| F19 | -120.694 | -0.41 | +6.90 | +12.46 |
| F20 | -120.618 | -0.49 | +7.22 | +10.17 |
| F21 | -121.413 | +0.31 | +8.60 | +15.36 |
| F22 | -121.215 | +0.11 | +9.62 | +18.60 |
| F23 | -120.738 | -0.37 | +7.15 | +11.84 |
| F24 | -121.313 | +0.21 | +9.85 | +17.80 |
| F25 | -121.475 | +0.37 | +10.95 | +19.43 |
| F26 | -120.824 | -0.28 | +9.30 | +15.18 |
| F27 | -121.104 | 0.00 | +6.98 | +13.50 |
| F28 | -121.538 | +0.43 | +10.36 | +16.38 |
| F29 | -120.782 | -0.32 | +10.23 | +12.13 |
| F30 | -121.677 | +0.57 | +11.14 | +14.76 |
| F31 | -120.371 | -0.73 | +7.56 | +14.46 |
| F32 | -121.112 | +0.01 | +10.15 | +14.34 |
| F33 | -121.654 | +0.55 | +10.94 | +19.88 |
| F34 | -121.085 | -0.02 | +7.15 | +10.69 |
| F35 | -121.611 | +0.51 | +8.15 | +17.21 |
| F36 | -121.240 | +0.14 | +7.59 | +15.22 |

The Madelung potentials are Ewald sums over point charges at the other nuclei. A higher one binds electrons more tightly, but it leaves out the atom's own charge and the shapes of its neighbours, so it need not follow small shifts. Their energy, E = ½ Σ qV, is -8.55 eV per atom with the Bader charges and -18.95 with the nominal ones.

## Thermal expansion and heat capacity of polymorph S30

The phonons here are calculated in the learned interatomic potential that was used for the structure search.

A harmonic crystal doesn't expand. A real one does because its frequencies change with strain, so that straining it can lower the phonons' free energy at the cost of some elastic energy. Two routes are taken. The first expands to first order about the static structure, which gives every direction. The second finds the least of the free energy over several volumes, which also gives the bulk modulus against temperature, but it keeps the static shape of the cell at each volume. Neither includes the change of frequency that the phonons' own amplitudes bring.

### Polymorph S30

The structure (P1, 46 atoms) was taken from DFT and relaxed again in the learned potential, since phonons need a structure at rest in the forces that are used. Its volume went from 13.512 to 13.684 Å³ per atom, a change of 1.3%, and the furthest that an atom moved within the cell was 0.170 Å. The conventional cell is then a = 5.469, b = 11.457 and c = 11.893 Å, with α = 119.4°, β = 92.6° and γ = 100.8°.

The force constants come from moving each of the 46 atoms of the primitive cell by ±0.02 Å along three axes, in a supercell of 3450 atoms whose shortest repeat is 37.1 Å. On a mesh of 10×6×6 wave vectors, which avoids Γ, the frequencies reach 24.47 THz and average 9.33 THz. The lowest is 0.18 THz, so none is imaginary.

The mesh's modes are spread as follows, per atom of the crystal. Each mode is divided among the elements by their shares of its kinetic energy.

| Frequency (THz) | All | F | Ti | Co | Sb | Yb | Au |
| --- | --- | --- | --- | --- | --- | --- | --- |
| 0.00 to 0.82 | 0.0120 | 0.0055 | 0.0022 | 0.0004 | 0.0010 | 0.0014 | 0.0016 |
| 0.82 to 1.63 | 0.1053 | 0.0523 | 0.0157 | 0.0021 | 0.0109 | 0.0081 | 0.0163 |
| 1.63 to 2.45 | 0.1818 | 0.1169 | 0.0214 | 0.0030 | 0.0112 | 0.0091 | 0.0200 |
| 2.45 to 3.26 | 0.2143 | 0.1588 | 0.0238 | 0.0042 | 0.0068 | 0.0107 | 0.0100 |
| 3.26 to 4.08 | 0.1810 | 0.1397 | 0.0186 | 0.0086 | 0.0025 | 0.0076 | 0.0041 |
| 4.08 to 4.89 | 0.1742 | 0.1363 | 0.0168 | 0.0075 | 0.0013 | 0.0093 | 0.0029 |
| 4.89 to 5.71 | 0.1912 | 0.1579 | 0.0159 | 0.0067 | 0.0010 | 0.0072 | 0.0025 |
| 5.71 to 6.53 | 0.1713 | 0.1427 | 0.0138 | 0.0090 | 0.0011 | 0.0034 | 0.0012 |
| 6.53 to 7.34 | 0.1679 | 0.1427 | 0.0144 | 0.0072 | 0.0010 | 0.0018 | 0.0007 |
| 7.34 to 8.16 | 0.1806 | 0.1560 | 0.0177 | 0.0022 | 0.0020 | 0.0013 | 0.0013 |
| 8.16 to 8.97 | 0.1934 | 0.1652 | 0.0177 | 0.0028 | 0.0062 | 0.0009 | 0.0007 |
| 8.97 to 9.79 | 0.1786 | 0.1474 | 0.0217 | 0.0030 | 0.0045 | 0.0014 | 0.0007 |
| 9.79 to 10.60 | 0.1359 | 0.1119 | 0.0180 | 0.0018 | 0.0018 | 0.0018 | 0.0006 |
| 10.60 to 11.42 | 0.0703 | 0.0510 | 0.0121 | 0.0053 | 0.0009 | 0.0004 | 0.0006 |
| 11.42 to 12.24 | 0.0382 | 0.0269 | 0.0095 | 0.0004 | 0.0000 | 0.0001 | 0.0012 |
| 12.24 to 13.05 | 0.0397 | 0.0352 | 0.0043 | 0.0001 | 0.0000 | 0.0001 | 0.0001 |
| 13.05 to 13.87 | 0.0429 | 0.0394 | 0.0032 | 0.0001 | 0.0000 | 0.0001 | 0.0001 |
| 13.87 to 14.68 | 0.0357 | 0.0320 | 0.0035 | 0.0001 | 0.0000 | 0.0001 | 0.0001 |
| 14.68 to 15.50 | 0.0559 | 0.0453 | 0.0104 | 0.0001 | 0.0000 | 0.0001 | 0.0000 |
| 15.50 to 16.31 | 0.0696 | 0.0531 | 0.0160 | 0.0001 | 0.0002 | 0.0001 | 0.0001 |
| 16.31 to 17.13 | 0.0816 | 0.0616 | 0.0194 | 0.0001 | 0.0003 | 0.0001 | 0.0001 |
| 17.13 to 17.95 | 0.0620 | 0.0518 | 0.0077 | 0.0001 | 0.0022 | 0.0000 | 0.0001 |
| 17.95 to 18.76 | 0.0338 | 0.0272 | 0.0060 | 0.0000 | 0.0006 | 0.0000 | 0.0000 |
| 18.76 to 19.58 | 0.0645 | 0.0520 | 0.0117 | 0.0001 | 0.0005 | 0.0001 | 0.0001 |
| 19.58 to 20.39 | 0.0658 | 0.0556 | 0.0092 | 0.0001 | 0.0009 | 0.0001 | 0.0000 |
| 20.39 to 21.21 | 0.0450 | 0.0364 | 0.0059 | 0.0000 | 0.0026 | 0.0000 | 0.0000 |
| 21.21 to 22.02 | 0.0477 | 0.0361 | 0.0073 | 0.0000 | 0.0043 | 0.0000 | 0.0000 |
| 22.02 to 22.84 | 0.0493 | 0.0353 | 0.0128 | 0.0000 | 0.0011 | 0.0000 | 0.0000 |
| 22.84 to 23.66 | 0.0655 | 0.0456 | 0.0195 | 0.0000 | 0.0003 | 0.0000 | 0.0000 |
| 23.66 to 24.47 | 0.0453 | 0.0299 | 0.0153 | 0.0000 | 0.0001 | 0.0000 | 0.0000 |

#### Heat capacity and entropy

With x = hν/kT, a mode adds k·x²eˣ/(eˣ − 1)² to the heat capacity, k[x/(eˣ − 1) − ln(1 − e⁻ˣ)] to the entropy, and hν/2 + kT ln(1 − e⁻ˣ) to the free energy. These are averaged over the mesh, and given per atom. The mean square frequency is 126.95 THz², which corresponds to a Debye temperature of (h/k)·√(5⟨ν²⟩/3) = 698 K.

| T (K) | Free energy (meV) | Energy (meV) | Entropy (k) | Cv (k) | Cv (J/(g K)) |
| --- | --- | --- | --- | --- | --- |
| 0 | 57.89 | 57.89 | 0.0000 | 0.0000 | 0.0000 |
| 30 | 57.81 | 58.09 | 0.1097 | 0.2425 | 0.0609 |
| 40 | 57.67 | 58.36 | 0.1996 | 0.3903 | 0.0981 |
| 50 | 57.46 | 58.76 | 0.3028 | 0.5406 | 0.1359 |
| 75 | 56.50 | 60.32 | 0.5913 | 0.9014 | 0.2265 |
| 100 | 54.90 | 62.61 | 0.8950 | 1.2154 | 0.3055 |
| 125 | 52.65 | 65.52 | 1.1951 | 1.4760 | 0.3709 |
| 150 | 49.76 | 68.94 | 1.4838 | 1.6910 | 0.4250 |
| 200 | 42.19 | 76.98 | 2.0181 | 2.0197 | 0.5076 |
| 250 | 32.45 | 86.21 | 2.4952 | 2.2518 | 0.5659 |
| 300 | 20.77 | 96.28 | 2.9212 | 2.4177 | 0.6076 |
| 350 | 7.34 | 106.97 | 3.3035 | 2.5381 | 0.6379 |
| 400 | −7.65 | 118.11 | 3.6484 | 2.6268 | 0.6602 |
| 450 | −24.05 | 129.58 | 3.9619 | 2.6935 | 0.6769 |
| 500 | −41.75 | 141.30 | 4.2484 | 2.7444 | 0.6897 |
| 600 | −80.60 | 165.28 | 4.7556 | 2.8155 | 0.7076 |
| 700 | −123.51 | 189.75 | 5.1932 | 2.8611 | 0.7190 |
| 800 | −169.95 | 214.55 | 5.5774 | 2.8919 | 0.7268 |
| 900 | −219.52 | 239.57 | 5.9194 | 2.9136 | 0.7322 |
| 1000 | −271.87 | 264.74 | 6.2272 | 2.9295 | 0.7362 |

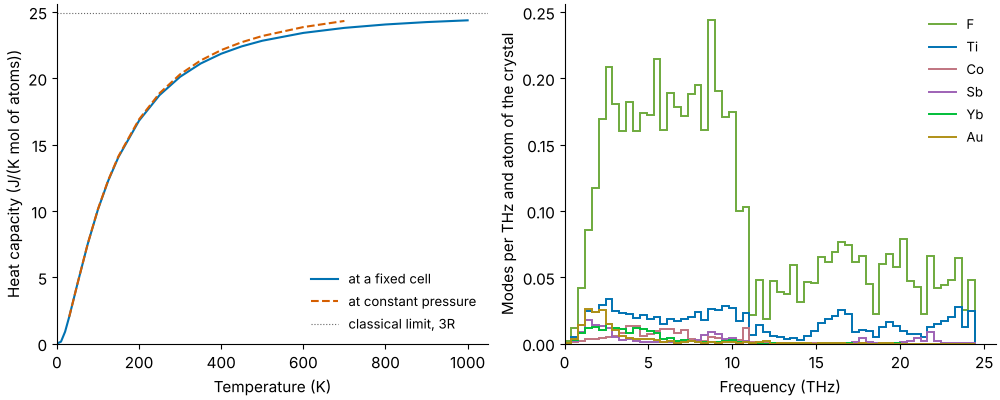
The lattice's heat capacity in S30 (left), and the density of the phonons from which it comes, divided among the elements by their shares of each mode's kinetic energy (right). The curve at constant pressure ends before the strain from warming passes 1.7% in the mean or 3% in one direction.

#### Stiffness

The cell was strained by ±0.6% in each of the six Voigt directions, with shears as engineering strains, and its atoms were relaxed each time. x, y and z are the Cartesian axes in which the conventional cell's unit vectors are a = (1.000, 0.001, 0.005), b = (−0.188, 0.982, −0.009), c = (−0.050, −0.501, 0.864). Stresses are in GPa, and positive in tension.

| Strain | xx | yy | zz | yz | xz | xy | Energy (meV/atom) | Largest shift (Å) |
| --- | --- | --- | --- | --- | --- | --- | --- | --- |
| +xx | 0.321 | 0.141 | 0.139 | 0.025 | −0.001 | −0.003 | 0.085 | 0.022 |
| −xx | −0.329 | −0.146 | −0.143 | −0.027 | 0.002 | 0.005 | 0.087 | 0.022 |
| +yy | 0.140 | 0.267 | 0.133 | 0.037 | −0.025 | −0.002 | 0.069 | 0.031 |
| −yy | −0.146 | −0.281 | −0.141 | −0.035 | 0.025 | 0.003 | 0.071 | 0.030 |
| +zz | 0.138 | 0.132 | 0.267 | −0.022 | −0.003 | −0.019 | 0.069 | 0.039 |
| −zz | −0.143 | −0.142 | −0.271 | 0.025 | 0.002 | 0.018 | 0.069 | 0.039 |
| +yz | 0.025 | 0.035 | −0.024 | 0.115 | 0.002 | −0.013 | 0.032 | 0.017 |
| −yz | −0.027 | −0.037 | 0.023 | −0.112 | −0.004 | 0.012 | 0.032 | 0.018 |
| +xz | −0.001 | −0.026 | −0.003 | 0.003 | 0.095 | 0.028 | 0.027 | 0.030 |
| −xz | 0.002 | 0.024 | 0.002 | −0.003 | −0.094 | −0.029 | 0.027 | 0.031 |
| +xy | −0.004 | −0.003 | −0.019 | −0.012 | 0.029 | 0.133 | 0.037 | 0.020 |
| −xy | 0.004 | 0.002 | 0.019 | 0.012 | −0.029 | −0.133 | 0.037 | 0.020 |

Each column of the stiffness is the difference between two such stresses over 0.012. So C₁₁ = (0.321 − (−0.329))/0.012 = 54.2 GPa. Making the matrix symmetric and giving it the relaxed structure's symmetry changes no entry by more than 0.1 GPa.

| C (GPa) | xx | yy | zz | yz | xz | xy |
| --- | --- | --- | --- | --- | --- | --- |
| xx | 54.2 | 23.9 | 23.5 | 4.3 | −0.3 | −0.7 |
| yy | 23.9 | 45.7 | 22.9 | 6.0 | −4.2 | −0.4 |
| zz | 23.5 | 22.9 | 44.8 | −3.9 | −0.4 | −3.2 |
| yz | 4.3 | 6.0 | −3.9 | 19.0 | 0.5 | −2.0 |
| xz | −0.3 | −4.2 | −0.4 | 0.5 | 15.8 | 4.8 |
| xy | −0.7 | −0.4 | −3.2 | −2.0 | 4.8 | 22.2 |

Its least eigenvalue is 10.0 GPa, so it resists every strain. Its inverse is the compliance S, and one over the sum of S's upper left nine entries is the static bulk modulus under even pressure, 31.0 GPa.

#### Grüneisen parameters

The force constants were calculated again in each of the twelve strained cells. A mode with eigenvector e and angular frequency ω then has γᵢ = −⟨e|∂D/∂εᵢ|e⟩/(2ω²) = −∂ln ω/∂εᵢ, where D is the dynamical matrix, and its volume parameter is the mean of γ along x, y and z. The optical modes at Γ are these. Modes within 0.005 THz share their mean. No separate long-range electric term is added to the phonons, so the splitting of longitudinal from transverse optical modes is missing at Γ and rough near it.

| Mode | THz | Mostly | γ xx | γ yy | γ zz | γ volume |
| --- | --- | --- | --- | --- | --- | --- |
| 4 | 1.27 | F 47% | −0.57 | 1.92 | 1.17 | 0.84 |
| 5 | 1.38 | F 53% | −0.36 | 2.30 | 1.19 | 1.04 |
| 6 | 1.49 | F 70% | −1.72 | 2.70 | −0.70 | 0.09 |
| 7 | 1.63 | F 72% | −1.02 | 2.01 | −0.36 | 0.21 |
| 8 | 1.77 | F 62% | 0.06 | 2.10 | −0.09 | 0.69 |
| 9 | 1.86 | F 47% | 0.46 | 1.12 | −0.20 | 0.46 |
| 10 | 1.97 | F 62% | 0.65 | 2.15 | 1.18 | 1.33 |
| 11 | 2.04 | F 76% | 0.82 | 1.01 | −0.13 | 0.56 |
| 12 | 2.19 | F 74% | 0.82 | 1.72 | 0.34 | 0.96 |
| 13 | 2.37 | F 65% | 0.30 | 2.22 | 1.33 | 1.28 |
| 14 | 2.39 | F 79% | 0.90 | 1.96 | 1.36 | 1.41 |
| 15 | 2.46 | F 62% | 0.66 | 2.64 | 1.08 | 1.46 |
| 16 | 2.52 | F 70% | 0.32 | 0.87 | 1.03 | 0.74 |
| 17 | 2.57 | F 80% | 0.55 | 2.13 | 1.19 | 1.29 |
| 18 | 2.70 | F 82% | 1.16 | 1.17 | 0.88 | 1.07 |
| 19 | 2.74 | F 72% | 0.16 | 1.33 | 1.61 | 1.03 |
| 20 | 2.82 | F 68% | 0.62 | 1.80 | 1.02 | 1.15 |
| 21 | 2.89 | F 82% | 0.68 | 1.86 | 1.13 | 1.22 |
| 22 | 3.01 | F 72% | 0.32 | 1.45 | 1.26 | 1.01 |
| 23 | 3.15 | F 66% | 0.87 | 1.41 | 1.39 | 1.22 |
| 24 | 3.16 | F 83% | 1.18 | 1.34 | 1.35 | 1.29 |
| 25 | 3.26 | F 75% | 0.41 | 0.94 | 1.08 | 0.81 |
| 26 | 3.38 | F 75% | −0.54 | 0.52 | −0.07 | −0.03 |
| 27 | 3.44 | F 78% | 1.10 | 1.25 | 0.66 | 1.01 |
| 28 | 3.65 | F 81% | 0.42 | 1.31 | 0.40 | 0.71 |
| 29 | 3.70 | F 70% | 0.02 | 0.44 | 0.48 | 0.31 |
| 30 | 3.77 | F 89% | 0.48 | 1.18 | 0.66 | 0.77 |
| 31 | 3.97 | F 76% | 0.45 | 0.77 | 0.67 | 0.63 |
| 32 | 4.02 | F 72% | 0.70 | 0.93 | 0.78 | 0.81 |
| 33 | 4.04 | F 88% | 1.12 | 1.49 | 0.87 | 1.16 |
| 34 | 4.25 | F 86% | 0.05 | 0.93 | 0.28 | 0.42 |
| 35 | 4.29 | F 73% | 0.80 | 1.05 | 0.75 | 0.87 |
| 36 | 4.42 | F 66% | 0.33 | 1.24 | 1.22 | 0.93 |
| 37 | 4.51 | F 83% | 0.62 | 1.12 | 0.28 | 0.67 |
| 38 | 4.59 | F 84% | 0.29 | 0.56 | 0.18 | 0.35 |
| 39 | 4.75 | F 86% | 0.08 | 0.69 | −0.01 | 0.25 |
| 40 | 4.76 | F 83% | 0.32 | 0.86 | 0.32 | 0.50 |
| 41 | 4.92 | F 71% | 0.28 | 0.64 | 0.33 | 0.42 |
| 42 | 5.11 | F 64% | 0.19 | 0.52 | 0.70 | 0.47 |
| 43 | 5.16 | F 87% | 0.31 | 0.35 | 0.97 | 0.54 |
| 44 | 5.28 | F 87% | 0.50 | 0.95 | 0.61 | 0.69 |
| 45 | 5.33 | F 82% | 0.74 | 0.63 | 0.78 | 0.72 |
| 46 | 5.38 | F 86% | 0.11 | 0.52 | 0.15 | 0.26 |
| 47 | 5.49 | F 81% | 0.11 | 0.49 | 0.34 | 0.31 |
| 48 | 5.60 | F 86% | 0.67 | 0.81 | 0.51 | 0.66 |
| 49 | 5.69 | F 84% | 0.28 | 0.36 | 0.47 | 0.37 |
| 50 | 5.83 | F 87% | 0.57 | 0.48 | 0.53 | 0.53 |
| 51 | 5.96 | F 85% | 0.28 | 0.61 | 0.32 | 0.40 |
| 52 | 6.10 | F 86% | 0.62 | 0.38 | 0.57 | 0.52 |
| 53 | 6.15 | F 75% | 0.48 | 0.53 | 0.09 | 0.37 |
| 54 | 6.20 | F 84% | 0.33 | 0.70 | 0.52 | 0.52 |
| 55 | 6.31 | F 76% | 0.45 | 0.52 | 0.59 | 0.52 |
| 56 | 6.36 | F 91% | 0.26 | 0.64 | 0.34 | 0.41 |
| 57 | 6.50 | F 79% | 0.62 | 0.65 | 0.71 | 0.66 |
| 58 | 6.67 | F 85% | 0.44 | 0.33 | 0.62 | 0.46 |
| 59 | 6.73 | F 83% | 0.46 | 0.64 | 0.55 | 0.55 |
| 60 | 6.81 | F 83% | 0.57 | 0.39 | 0.23 | 0.40 |
| 61 | 6.93 | F 90% | 0.57 | 0.85 | 0.33 | 0.58 |
| 62 | 7.07 | F 84% | 0.63 | 0.96 | 0.63 | 0.74 |
| 63 | 7.09 | F 82% | 0.37 | 0.21 | 0.21 | 0.26 |
| 64 | 7.20 | F 79% | 0.45 | 0.40 | 0.70 | 0.52 |
| 65 | 7.36 | F 79% | 0.70 | 0.65 | 0.65 | 0.67 |
| 66 | 7.40 | F 89% | 0.82 | 0.23 | 0.87 | 0.64 |
| 67 | 7.57 | F 87% | 0.39 | 0.73 | 0.74 | 0.62 |
| 68 | 7.63 | F 90% | 0.22 | −0.18 | 0.12 | 0.05 |
| 69 | 7.73 | F 83% | 0.57 | 0.56 | 0.41 | 0.51 |
| 70 | 7.79 | F 87% | 0.15 | −0.10 | 0.14 | 0.06 |
| 71 | 7.94 | F 86% | −0.07 | 0.16 | 0.19 | 0.09 |
| 72 | 8.11 | F 87% | 0.18 | 0.32 | 0.21 | 0.24 |
| 73 | 8.20 | F 84% | 0.41 | 0.35 | 0.18 | 0.31 |
| 74 | 8.29 | F 78% | 0.19 | 0.20 | 0.20 | 0.19 |
| 75 | 8.42 | F 80% | 0.00 | 0.53 | 0.22 | 0.25 |
| 76 | 8.60 | F 85% | 0.32 | 0.47 | 0.31 | 0.37 |
| 77 | 8.63 | F 89% | 0.35 | 0.41 | 0.18 | 0.31 |
| 78 | 8.71 | F 84% | 0.27 | 0.48 | 0.20 | 0.31 |
| 79 | 8.75 | F 87% | 0.33 | 0.36 | 0.04 | 0.24 |
| 80 | 8.88 | F 77% | 0.59 | 0.30 | 0.36 | 0.42 |
| 81 | 8.92 | F 89% | 0.14 | 0.55 | 0.08 | 0.26 |
| 82 | 9.01 | F 89% | 0.34 | 0.35 | 0.20 | 0.30 |
| 83 | 9.07 | F 77% | 0.42 | 0.32 | 0.15 | 0.30 |
| 84 | 9.12 | F 83% | 0.50 | 0.39 | 0.63 | 0.51 |
| 85 | 9.27 | F 83% | 0.63 | 0.68 | 0.42 | 0.58 |
| 86 | 9.30 | F 84% | 0.37 | 0.70 | 0.11 | 0.39 |
| 87 | 9.38 | F 83% | 0.12 | 0.21 | 0.25 | 0.19 |
| 88 | 9.46 | F 85% | −0.02 | 0.39 | 0.04 | 0.14 |
| 89 | 9.54 | F 79% | 0.50 | 0.60 | 0.59 | 0.56 |
| 90 | 9.66 | F 75% | 0.35 | 0.30 | 0.10 | 0.25 |
| 91 | 9.85 | F 79% | 0.55 | 0.40 | 0.37 | 0.44 |
| 92 | 9.90 | F 82% | 0.42 | 0.44 | 0.07 | 0.31 |
| 93 | 10.01 | F 87% | 0.30 | 0.73 | 0.24 | 0.42 |
| 94 | 10.18 | F 83% | 0.62 | 0.48 | 0.32 | 0.47 |
| 95 | 10.33 | F 81% | 0.61 | 0.77 | 0.95 | 0.78 |
| 96 | 10.51 | F 79% | 0.50 | 0.38 | 0.29 | 0.39 |
| 97 | 10.59 | F 73% | 0.66 | 0.47 | 0.27 | 0.47 |
| 98 | 10.76 | F 76% | 0.88 | 0.70 | 0.38 | 0.65 |
| 99 | 10.91 | F 77% | 0.67 | 0.33 | 0.48 | 0.49 |
| 100 | 11.42 | F 80% | 0.39 | 0.20 | 0.52 | 0.37 |
| 101 | 11.81 | F 64% | 0.62 | 0.39 | 0.65 | 0.56 |
| 102 | 12.26 | F 86% | 0.69 | 0.06 | 0.60 | 0.45 |
| 103 | 12.75 | F 83% | 0.83 | 0.78 | 0.79 | 0.80 |
| 104 | 13.12 | F 94% | 0.51 | 0.50 | 0.26 | 0.42 |
| 105 | 13.46 | F 95% | 0.72 | 0.35 | 0.95 | 0.67 |
| 106 | 13.89 | F 95% | 0.53 | 0.62 | 1.11 | 0.75 |
| 107 | 14.34 | F 90% | 0.55 | 0.44 | 0.48 | 0.49 |
| 108 | 15.02 | F 85% | 0.61 | 0.49 | 0.60 | 0.56 |
| 109 | 15.16 | F 85% | 0.73 | 0.50 | 0.71 | 0.65 |
| 110 | 15.58 | F 79% | 0.63 | 0.77 | 0.56 | 0.65 |
| 111 | 15.74 | F 70% | 0.86 | 0.72 | 0.70 | 0.76 |
| 112 | 16.12 | F 76% | 0.63 | 0.50 | 0.54 | 0.56 |
| 113 | 16.32 | F 69% | 0.55 | 0.41 | 0.51 | 0.49 |
| 114 | 16.54 | F 77% | 0.67 | 0.34 | 0.64 | 0.55 |
| 115 | 16.64 | F 75% | 0.44 | 0.46 | 0.38 | 0.43 |
| 116 | 16.87 | F 75% | 0.52 | 0.43 | 0.52 | 0.49 |
| 117 | 17.17 | F 78% | 0.39 | 0.51 | 0.62 | 0.51 |
| 118 | 17.31 | F 85% | 0.49 | 0.51 | 0.32 | 0.44 |
| 119 | 17.92 | F 77% | 0.59 | 0.50 | 0.54 | 0.54 |
| 120 | 18.07 | F 85% | 0.44 | 0.52 | 0.46 | 0.47 |
| 121 | 18.38 | F 79% | 0.52 | 0.28 | 0.28 | 0.36 |
| 122 | 18.78 | F 84% | 0.56 | 0.52 | 0.41 | 0.49 |
| 123 | 19.49 | F 80% | 0.38 | 0.26 | 0.34 | 0.33 |
| 124 | 19.61 | F 75% | 0.39 | 0.23 | 0.30 | 0.31 |
| 125 | 19.85 | F 86% | 0.45 | 0.22 | 0.37 | 0.35 |
| 126 | 20.09 | F 81% | 0.29 | 0.16 | 0.27 | 0.24 |
| 127 | 20.32 | F 93% | 0.28 | 0.23 | 0.16 | 0.22 |
| 128 | 20.73 | F 85% | 0.23 | 0.14 | 0.19 | 0.19 |
| 129 | 21.16 | F 79% | 0.30 | 0.20 | 0.22 | 0.24 |
| 130 | 21.83 | F 77% | 0.05 | 0.05 | −0.13 | −0.01 |
| 131 | 21.97 | F 73% | 0.06 | 0.02 | −0.02 | 0.02 |
| 132 | 22.34 | F 74% | 0.16 | 0.09 | 0.03 | 0.09 |
| 133 | 22.62 | F 73% | 0.03 | −0.05 | 0.01 | 0.00 |
| 134 | 23.01 | F 67% | 0.17 | −0.01 | 0.08 | 0.08 |
| 135 | 23.09 | F 71% | 0.01 | 0.01 | 0.03 | 0.02 |
| 136 | 23.45 | F 71% | 0.05 | −0.01 | 0.03 | 0.02 |
| 137 | 23.83 | F 67% | 0.03 | 0.04 | −0.04 | 0.01 |
| 138 | 24.11 | F 67% | 0.10 | −0.06 | −0.09 | −0.01 |

Over the whole mesh, with the branches numbered by frequency at each wave vector:

| Branch | Range (THz) | Mean γ | Its standard deviation | Heat capacity at 300 K (k) | Mostly |
| --- | --- | --- | --- | --- | --- |
| 1 | 0.18 to 1.23 | −0.09 | 0.75 | 0.998 | F 47% |
| 2 | 0.25 to 1.40 | 0.35 | 0.47 | 0.997 | F 50% |
| 3 | 0.37 to 1.58 | 0.65 | 0.52 | 0.997 | F 48% |
| 4 | 1.10 to 1.67 | 0.65 | 0.37 | 0.996 | F 48% |
| 5 | 1.24 to 1.77 | 0.62 | 0.36 | 0.995 | F 51% |
| 6 | 1.38 to 1.86 | 0.53 | 0.42 | 0.994 | F 53% |
| 7 | 1.48 to 1.98 | 0.68 | 0.40 | 0.993 | F 58% |
| 8 | 1.60 to 2.09 | 0.62 | 0.35 | 0.993 | F 60% |
| 9 | 1.79 to 2.18 | 0.57 | 0.34 | 0.992 | F 64% |
| 10 | 1.89 to 2.26 | 0.72 | 0.38 | 0.991 | F 67% |
| 11 | 1.98 to 2.29 | 0.81 | 0.42 | 0.990 | F 68% |
| 12 | 2.08 to 2.37 | 0.91 | 0.32 | 0.989 | F 67% |
| 13 | 2.18 to 2.44 | 1.02 | 0.32 | 0.988 | F 69% |
| 14 | 2.28 to 2.54 | 1.08 | 0.26 | 0.988 | F 71% |
| 15 | 2.42 to 2.64 | 1.04 | 0.24 | 0.987 | F 71% |
| 16 | 2.49 to 2.70 | 1.10 | 0.26 | 0.986 | F 74% |
| 17 | 2.57 to 2.75 | 1.13 | 0.25 | 0.985 | F 72% |
| 18 | 2.64 to 2.83 | 1.00 | 0.24 | 0.984 | F 72% |
| 19 | 2.69 to 2.93 | 1.01 | 0.24 | 0.983 | F 73% |
| 20 | 2.79 to 3.00 | 1.02 | 0.23 | 0.982 | F 74% |
| 21 | 2.87 to 3.08 | 1.02 | 0.24 | 0.981 | F 76% |
| 22 | 2.91 to 3.17 | 0.96 | 0.22 | 0.980 | F 76% |
| 23 | 3.04 to 3.26 | 1.06 | 0.28 | 0.979 | F 78% |
| 24 | 3.15 to 3.33 | 0.91 | 0.27 | 0.978 | F 77% |
| 25 | 3.25 to 3.48 | 0.68 | 0.21 | 0.976 | F 75% |
| 26 | 3.34 to 3.56 | 0.70 | 0.22 | 0.975 | F 76% |
| 27 | 3.43 to 3.68 | 0.75 | 0.17 | 0.973 | F 77% |
| 28 | 3.58 to 3.76 | 0.67 | 0.14 | 0.972 | F 78% |
| 29 | 3.68 to 3.84 | 0.68 | 0.16 | 0.970 | F 79% |
| 30 | 3.77 to 3.93 | 0.72 | 0.15 | 0.969 | F 77% |
| 31 | 3.90 to 4.02 | 0.72 | 0.16 | 0.967 | F 77% |
| 32 | 3.97 to 4.13 | 0.75 | 0.19 | 0.966 | F 78% |
| 33 | 4.05 to 4.24 | 0.80 | 0.16 | 0.964 | F 76% |
| 34 | 4.13 to 4.33 | 0.76 | 0.15 | 0.963 | F 75% |
| 35 | 4.20 to 4.42 | 0.74 | 0.12 | 0.961 | F 77% |
| 36 | 4.36 to 4.55 | 0.70 | 0.17 | 0.959 | F 77% |
| 37 | 4.46 to 4.60 | 0.75 | 0.13 | 0.957 | F 81% |
| 38 | 4.58 to 4.73 | 0.63 | 0.12 | 0.955 | F 78% |
| 39 | 4.67 to 4.84 | 0.55 | 0.11 | 0.953 | F 80% |
| 40 | 4.76 to 4.93 | 0.50 | 0.11 | 0.951 | F 82% |
| 41 | 4.89 to 5.05 | 0.50 | 0.12 | 0.949 | F 80% |
| 42 | 5.01 to 5.14 | 0.51 | 0.12 | 0.947 | F 80% |
| 43 | 5.10 to 5.25 | 0.47 | 0.11 | 0.945 | F 81% |
| 44 | 5.21 to 5.33 | 0.46 | 0.13 | 0.943 | F 84% |
| 45 | 5.28 to 5.38 | 0.54 | 0.14 | 0.941 | F 83% |
| 46 | 5.31 to 5.46 | 0.51 | 0.13 | 0.940 | F 84% |
| 47 | 5.43 to 5.56 | 0.54 | 0.13 | 0.938 | F 85% |
| 48 | 5.53 to 5.65 | 0.58 | 0.12 | 0.936 | F 84% |
| 49 | 5.63 to 5.75 | 0.42 | 0.11 | 0.934 | F 84% |
| 50 | 5.70 to 5.88 | 0.46 | 0.15 | 0.931 | F 82% |
| 51 | 5.80 to 6.04 | 0.57 | 0.09 | 0.928 | F 82% |
| 52 | 5.91 to 6.12 | 0.59 | 0.17 | 0.926 | F 83% |
| 53 | 6.04 to 6.20 | 0.43 | 0.12 | 0.924 | F 85% |
| 54 | 6.14 to 6.29 | 0.49 | 0.15 | 0.922 | F 83% |
| 55 | 6.21 to 6.37 | 0.36 | 0.17 | 0.919 | F 83% |
| 56 | 6.30 to 6.52 | 0.48 | 0.17 | 0.917 | F 84% |
| 57 | 6.41 to 6.64 | 0.59 | 0.14 | 0.914 | F 83% |
| 58 | 6.53 to 6.71 | 0.50 | 0.07 | 0.911 | F 89% |
| 59 | 6.66 to 6.80 | 0.46 | 0.09 | 0.909 | F 86% |
| 60 | 6.76 to 6.89 | 0.51 | 0.10 | 0.906 | F 85% |
| 61 | 6.87 to 7.02 | 0.50 | 0.11 | 0.903 | F 86% |
| 62 | 6.96 to 7.11 | 0.52 | 0.11 | 0.901 | F 83% |
| 63 | 7.03 to 7.23 | 0.44 | 0.13 | 0.898 | F 84% |
| 64 | 7.16 to 7.36 | 0.60 | 0.15 | 0.895 | F 83% |
| 65 | 7.28 to 7.43 | 0.47 | 0.15 | 0.892 | F 87% |
| 66 | 7.36 to 7.53 | 0.56 | 0.09 | 0.890 | F 87% |
| 67 | 7.46 to 7.66 | 0.45 | 0.12 | 0.887 | F 87% |
| 68 | 7.54 to 7.73 | 0.42 | 0.18 | 0.885 | F 86% |
| 69 | 7.69 to 7.84 | 0.21 | 0.10 | 0.881 | F 85% |
| 70 | 7.78 to 7.96 | 0.21 | 0.10 | 0.878 | F 85% |
| 71 | 7.86 to 8.03 | 0.20 | 0.10 | 0.875 | F 86% |
| 72 | 8.00 to 8.13 | 0.26 | 0.09 | 0.873 | F 87% |
| 73 | 8.07 to 8.29 | 0.24 | 0.09 | 0.870 | F 87% |
| 74 | 8.25 to 8.42 | 0.23 | 0.06 | 0.865 | F 84% |
| 75 | 8.33 to 8.51 | 0.30 | 0.07 | 0.862 | F 85% |
| 76 | 8.41 to 8.61 | 0.31 | 0.06 | 0.859 | F 87% |
| 77 | 8.49 to 8.68 | 0.32 | 0.07 | 0.857 | F 87% |
| 78 | 8.56 to 8.73 | 0.35 | 0.07 | 0.855 | F 86% |
| 79 | 8.62 to 8.81 | 0.36 | 0.06 | 0.853 | F 85% |
| 80 | 8.72 to 8.89 | 0.34 | 0.08 | 0.850 | F 85% |
| 81 | 8.81 to 8.96 | 0.32 | 0.07 | 0.848 | F 86% |
| 82 | 8.86 to 9.05 | 0.33 | 0.08 | 0.845 | F 84% |
| 83 | 9.01 to 9.15 | 0.31 | 0.07 | 0.841 | F 82% |
| 84 | 9.11 to 9.28 | 0.34 | 0.12 | 0.837 | F 84% |
| 85 | 9.22 to 9.33 | 0.33 | 0.10 | 0.835 | F 82% |
| 86 | 9.27 to 9.42 | 0.32 | 0.13 | 0.833 | F 83% |
| 87 | 9.38 to 9.48 | 0.26 | 0.11 | 0.830 | F 86% |
| 88 | 9.45 to 9.59 | 0.42 | 0.09 | 0.827 | F 85% |
| 89 | 9.54 to 9.69 | 0.39 | 0.09 | 0.824 | F 78% |
| 90 | 9.65 to 9.85 | 0.34 | 0.05 | 0.820 | F 79% |
| 91 | 9.81 to 9.89 | 0.38 | 0.07 | 0.817 | F 81% |
| 92 | 9.85 to 9.94 | 0.36 | 0.10 | 0.815 | F 82% |
| 93 | 9.96 to 10.07 | 0.39 | 0.06 | 0.811 | F 88% |
| 94 | 10.02 to 10.25 | 0.56 | 0.03 | 0.806 | F 78% |
| 95 | 10.30 to 10.36 | 0.69 | 0.06 | 0.800 | F 83% |
| 96 | 10.47 to 10.56 | 0.27 | 0.05 | 0.794 | F 83% |
| 97 | 10.59 to 10.71 | 0.57 | 0.06 | 0.789 | F 70% |
| 98 | 10.75 to 10.87 | 0.50 | 0.06 | 0.784 | F 78% |
| 99 | 10.92 to 11.08 | 0.70 | 0.06 | 0.778 | F 67% |
| 100 | 11.40 to 11.47 | 0.35 | 0.03 | 0.762 | F 81% |
| 101 | 11.74 to 11.89 | 0.64 | 0.05 | 0.748 | F 62% |
| 102 | 12.27 to 12.59 | 0.40 | 0.05 | 0.725 | F 88% |
| 103 | 12.78 to 13.07 | 0.56 | 0.14 | 0.707 | F 89% |
| 104 | 13.11 to 13.75 | 0.60 | 0.13 | 0.691 | F 91% |
| 105 | 13.46 to 14.02 | 0.69 | 0.01 | 0.681 | F 91% |
| 106 | 13.91 to 14.70 | 0.67 | 0.05 | 0.658 | F 91% |
| 107 | 14.35 to 14.94 | 0.58 | 0.05 | 0.645 | F 84% |
| 108 | 15.02 to 15.25 | 0.57 | 0.06 | 0.628 | F 81% |
| 109 | 15.15 to 15.48 | 0.61 | 0.05 | 0.621 | F 81% |
| 110 | 15.47 to 15.85 | 0.65 | 0.05 | 0.608 | F 75% |
| 111 | 15.71 to 16.07 | 0.67 | 0.06 | 0.599 | F 77% |
| 112 | 16.03 to 16.33 | 0.58 | 0.06 | 0.589 | F 77% |
| 113 | 16.23 to 16.51 | 0.49 | 0.08 | 0.582 | F 73% |
| 114 | 16.47 to 16.72 | 0.47 | 0.06 | 0.574 | F 76% |
| 115 | 16.64 to 16.90 | 0.50 | 0.04 | 0.567 | F 76% |
| 116 | 16.89 to 17.16 | 0.51 | 0.06 | 0.557 | F 77% |
| 117 | 17.18 to 17.46 | 0.49 | 0.03 | 0.547 | F 87% |
| 118 | 17.31 to 17.80 | 0.48 | 0.03 | 0.537 | F 84% |
| 119 | 17.69 to 18.11 | 0.49 | 0.03 | 0.527 | F 80% |
| 120 | 18.01 to 18.50 | 0.43 | 0.03 | 0.514 | F 80% |
| 121 | 18.47 to 19.01 | 0.48 | 0.03 | 0.495 | F 82% |
| 122 | 18.79 to 19.28 | 0.40 | 0.04 | 0.484 | F 80% |
| 123 | 19.27 to 19.53 | 0.36 | 0.02 | 0.475 | F 79% |
| 124 | 19.47 to 19.79 | 0.35 | 0.02 | 0.467 | F 81% |
| 125 | 19.80 to 20.17 | 0.29 | 0.02 | 0.455 | F 81% |
| 126 | 20.08 to 20.33 | 0.23 | 0.03 | 0.446 | F 89% |
| 127 | 20.24 to 20.57 | 0.27 | 0.05 | 0.440 | F 85% |
| 128 | 20.69 to 20.98 | 0.20 | 0.02 | 0.427 | F 81% |
| 129 | 21.01 to 21.53 | 0.21 | 0.04 | 0.414 | F 77% |
| 130 | 21.69 to 21.91 | 0.00 | 0.01 | 0.396 | F 76% |
| 131 | 21.89 to 22.32 | 0.00 | 0.02 | 0.389 | F 75% |
| 132 | 22.22 to 22.61 | 0.09 | 0.02 | 0.378 | F 70% |
| 133 | 22.61 to 22.94 | 0.01 | 0.02 | 0.368 | F 72% |
| 134 | 22.84 to 23.16 | 0.03 | 0.03 | 0.361 | F 70% |
| 135 | 23.15 to 23.43 | 0.02 | 0.02 | 0.350 | F 72% |
| 136 | 23.43 to 23.80 | 0.06 | 0.02 | 0.344 | F 67% |
| 137 | 23.82 to 24.19 | 0.03 | 0.02 | 0.331 | F 66% |
| 138 | 24.11 to 24.47 | 0.03 | 0.02 | 0.323 | F 66% |

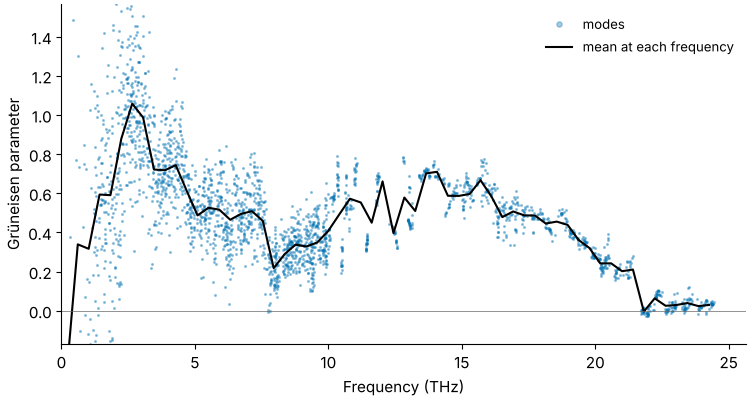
The volume Grüneisen parameters of 2,500 modes of S30 picked at random from the mesh, of which 23 lie outside the plot. A positive one softens as the crystal swells. Modes with a negative one hold 1.8% of the heat capacity at 300 K.

#### Expansion to first order

Warming at a fixed cell builds up a thermal pressure, positive in compression, whose slope with temperature is Σ c·γᵢ/V over the modes, where c is a mode's heat capacity. Letting the cell yield turns that into α = S·Σ c·γ/V. At 300 K, Cv = 2.4177 k per atom and V = 13.684 Å³ per atom, so Cv/V = 2.4393 MPa/K.

| Direction | γ, weighted by heat capacity | Thermal pressure's slope (MPa/K) | α (10⁻⁶/K) |
| --- | --- | --- | --- |
| xx | 0.446 | 1.087 | 3.44 |
| yy | 0.713 | 1.739 | 38.65 |
| zz | 0.468 | 1.141 | 2.44 |
| yz | −0.034 | −0.084 | −17.46 |
| xz | 0.020 | 0.050 | 14.58 |
| xy | 0.020 | 0.049 | −1.43 |

The first three add up to a volume coefficient of 44.5×10⁻⁶/K, and the shears are engineering strains. The tensor's principal values are −5.2, 8.9, 40.8×10⁻⁶/K. Zero-point motion alone swells the static cell by 0.87% in volume. The heat capacity at constant pressure adds T·V·α·C·α, which is 0.0226 k per atom at 300 K.

| T (K) | γ = αBV/Cv | α along a (10⁻⁶/K) | along b | along c | α volume | Volume over the static one (%) | Cp (J/(K mol of atoms)) |
| --- | --- | --- | --- | --- | --- | --- | --- |
| 30 | 0.797 | −1.84 | 10.03 | 3.71 | 6.29 | 0.878 | 2.017 |
| 40 | 0.808 | −2.13 | 14.49 | 5.56 | 10.28 | 0.886 | 3.248 |
| 50 | 0.793 | −2.13 | 18.16 | 7.20 | 13.95 | 0.898 | 4.500 |
| 75 | 0.731 | −1.58 | 24.66 | 10.37 | 21.44 | 0.943 | 7.509 |
| 100 | 0.682 | −0.79 | 28.73 | 12.54 | 26.99 | 1.004 | 10.134 |
| 125 | 0.650 | 0.00 | 31.42 | 14.08 | 31.22 | 1.077 | 12.317 |
| 150 | 0.627 | 0.74 | 33.29 | 15.23 | 34.53 | 1.159 | 14.123 |
| 200 | 0.597 | 1.96 | 35.65 | 16.80 | 39.30 | 1.344 | 16.895 |
| 250 | 0.579 | 2.87 | 37.01 | 17.78 | 42.42 | 1.549 | 18.867 |
| 300 | 0.566 | 3.52 | 37.85 | 18.43 | 44.53 | 1.767 | 20.290 |
| 350 | 0.557 | 3.99 | 38.41 | 18.87 | 46.00 | 1.993 | 21.333 |
| 400 | 0.550 | 4.34 | 38.80 | 19.18 | 47.05 | 2.226 | 22.113 |
| 450 | 0.545 | 4.60 | 39.07 | 19.41 | 47.81 | 2.463 | 22.710 |
| 500 | 0.541 | 4.79 | 39.28 | 19.58 | 48.39 | 2.704 | 23.175 |
| 600 | 0.536 | 5.07 | 39.55 | 19.80 | 49.18 | 3.192 | 23.848 |
| 700 | 0.533 | 5.24 | 39.72 | 19.95 | 49.67 | 3.687 | 24.309 |

Under 30 K the mesh is too coarse for the few modes that count. By 800 K the strain from warming has passed 1.7% in the mean or 3% in one direction, and a theory of first order gives no value.

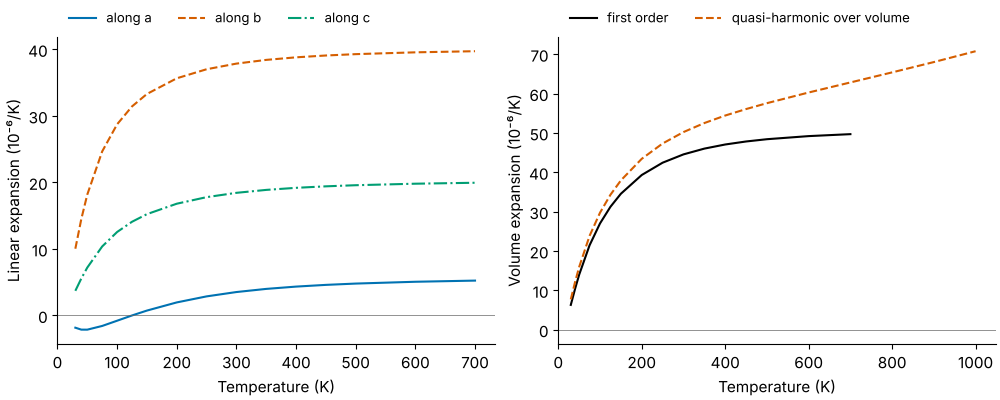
The coefficients of thermal expansion of S30, along the conventional cell's axes to first order (left) and of its volume (right). The first-order curves end before the strain from warming passes 1.7% in the mean or 3% in one direction. The quasi-harmonic curve ends where its least free energy leaves the volumes in the fit, or at 1,000 K.

#### The quasi-harmonic approximation over volume

At each of these volumes the cell's shape and the atoms were relaxed in the static potential, and the phonons were calculated again. Energies are in meV per atom, the static one being measured from the static minimum.

| Change (%) | Volume (Å³/atom) | Static energy | Static pressure (GPa) | Lowest mode (THz) | Mean (THz) | Phonons' free energy at 0 K | 300 K | 600 K | 900 K | In the fit |
| --- | --- | --- | --- | --- | --- | --- | --- | --- | --- | --- |
| −3.5 | 13.205 | 1.77 | 1.236 | 0.18 | 9.474 | 58.77 | 22.53 | −77.43 | −214.86 | yes |
| −2.0 | 13.411 | 0.56 | 0.669 | 0.19 | 9.411 | 58.38 | 21.77 | −78.78 | −216.84 | yes |
| −1.0 | 13.547 | 0.14 | 0.321 | 0.19 | 9.371 | 58.13 | 21.26 | −79.70 | −218.19 | yes |
| 0.0 | 13.684 | 0.00 | 0.000 | 0.18 | 9.331 | 57.89 | 20.76 | −80.60 | −219.52 | yes |
| 1.0 | 13.821 | 0.13 | −0.299 | 0.17 | 9.295 | 57.66 | 20.30 | −81.44 | −220.74 | yes |
| 2.0 | 13.958 | 0.51 | −0.578 | 0.17 | 9.260 | 57.45 | 19.85 | −82.26 | −221.95 | yes |
| 3.5 | 14.163 | 1.50 | −0.961 | 0.18 | 9.210 | 57.14 | 19.19 | −83.47 | −223.73 | yes |
| 5.0 | 14.368 | 2.95 | −1.303 | 0.16 | 9.163 | 56.84 | 18.51 | −84.71 | −225.57 | yes |
| 7.0 | 14.642 | 5.51 | −1.675 | 0.14 | 9.105 | 56.48 | 17.56 | −86.49 | −228.19 | yes |
| 9.5 | 14.984 | 9.31 | −1.806 | 0.11 | 9.062 | 56.22 | 16.49 | −88.58 | −231.31 | no |

Modes that are imaginary or under 0.1 THz are left out of the sums, and take their entropy with them. So the fit uses the longest run of volumes round the static one in which a real lowest mode keeps a third of its frequency, the share that is left out changes by under 0.05%, the cell relaxed, and the results lie on smooth curves.

The static energy is fitted by a third-order Birch–Murnaghan curve, which gives the calculated pressures within 0.02 GPa, and the phonons' free energy by a parabola, which misses it at 300 K by at most 0.035 meV per atom. Their sum F is least at the equilibrium volume. There B = V·∂²F/∂V², α = (∂s/∂V)/B with s the entropy, and Cp = Cv + T·V·B·α².

| T (K) | Volume (Å³/atom) | B (GPa) | α volume (10⁻⁶/K) | The same to first order | Cp (J/(K mol of atoms)) |
| --- | --- | --- | --- | --- | --- |
| 0 | 13.8041 | 30.5 | 0.0 | 0.0 | 0.000 |
| 50 | 13.8084 | 30.3 | 15.9 | 14.0 | 4.536 |
| 75 | 13.8156 | 30.2 | 23.8 | 21.4 | 7.550 |
| 100 | 13.8246 | 30.0 | 29.7 | 27.0 | 10.176 |
| 125 | 13.8357 | 29.8 | 34.3 | 31.2 | 12.359 |
| 150 | 13.8483 | 29.6 | 37.9 | 34.5 | 14.166 |
| 200 | 13.8767 | 29.2 | 43.4 | 39.3 | 16.937 |
| 250 | 13.9083 | 28.7 | 47.3 | 42.4 | 18.908 |
| 300 | 13.9420 | 28.3 | 50.2 | 44.5 | 20.330 |
| 350 | 13.9780 | 27.8 | 52.5 | 46.0 | 21.374 |
| 400 | 14.0157 | 27.4 | 54.4 | 47.0 | 22.156 |
| 450 | 14.0541 | 26.9 | 56.0 | 47.8 | 22.755 |
| 500 | 14.0943 | 26.4 | 57.5 | 48.4 | 23.226 |
| 600 | 14.1777 | 25.5 | 60.3 | 49.2 | 23.915 |
| 700 | 14.2650 | 24.6 | 62.8 | 49.7 | 24.399 |
| 800 | 14.3569 | 23.7 | 65.4 | none | 24.768 |
| 900 | 14.4528 | 22.7 | 68.0 | none | 25.070 |
| 1000 | 14.5534 | 21.8 | 70.7 | none | 25.333 |

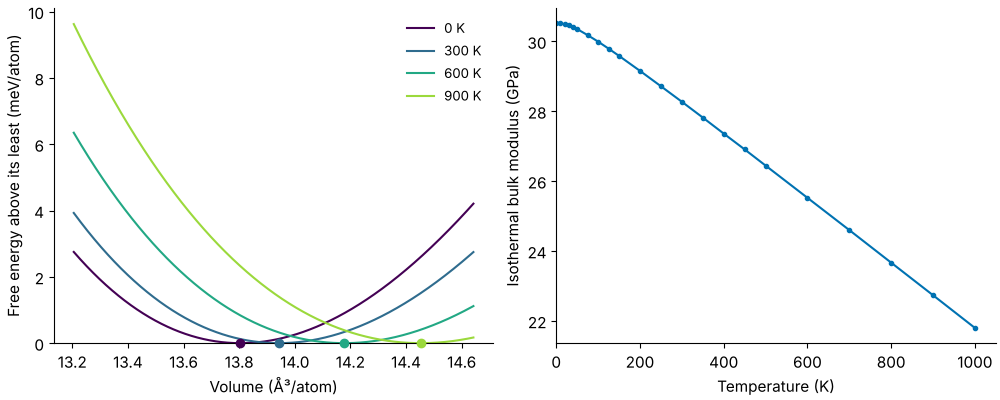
The fitted quasi-harmonic free energy of S30 against volume, each curve measured from its own lowest value, with a dot on each minimum that lies inside the range (left). The bulk modulus is the curvature at the minimum (right).

#### Error bars

The first-order calculation was repeated with a supercell of 1380 atoms, a mesh of 8×4×4 and strains of ±1.0%. Its lowest mode is 0.20i THz. At 300 K the two runs give the following.

| Run | α along a (10⁻⁶/K) | along b | along c | α volume | γ = αBV/Cv | Static B (GPa) | Cp (J/(K mol of atoms)) | Entropy (J/(K mol of atoms)) |
| --- | --- | --- | --- | --- | --- | --- | --- | --- |
| Main | 3.52 | 37.85 | 18.43 | 44.53 | 0.57 | 30.98 | 20.29 | 24.29 |
| Repeated | 2.78 | 39.95 | 20.76 | 46.78 | 0.59 | 31.02 | 20.31 | 24.29 |

The fit over volume was repeated without an outer volume.

| Fit | B (GPa) | α volume (10⁻⁶/K) |
| --- | --- | --- |
| All volumes | 28.27 | 50.20 |
| Without the smallest | 28.08 | 50.19 |
| Without the largest | 29.01 | 47.74 |

| Value | Source | Arithmetic | Change |
| --- | --- | --- | --- |
| Volume expansion, first order (10⁻⁶/K) | supercell, mesh and strain | 46.78 − 44.53 | 2.25 |
| Volume expansion, first order (10⁻⁶/K) | the two theories | 50.20 − 44.53 | 5.67 |
| Volume expansion, quasi-harmonic over volume (10⁻⁶/K) | the two theories | 44.53 − 50.20 | −5.67 |
| Volume expansion, quasi-harmonic over volume (10⁻⁶/K) | the fit's range | 47.74 − 50.20 | −2.46 |
| Grüneisen parameter, αBV/Cv | supercell, mesh and strain | 0.59 − 0.57 | 0.02 |
| Grüneisen parameter, αBV/Cv | the two theories | 5.67 × 0.0127, which is BV/Cv in 10⁶ K | 0.07 |
| Cp (J/(K mol of atoms)) | supercell, mesh and strain | 20.31 − 20.29 | 0.02 |
| Cp (J/(K mol of atoms)) | the expansion's bar | 2 × 6.10/54.96 × 0.19, which is Cp − Cv; 54.96 is the sum of the principal expansions without their signs | 0.04 |
| Vibrational entropy (J/(K mol of atoms)) | supercell, mesh and strain | 24.29 − 24.29 | 0.00 |
| Static bulk modulus (GPa) | supercell, mesh and strain | 31.02 − 30.98 | 0.04 |
| Bulk modulus, quasi-harmonic over volume (GPa) | the fit's range | 29.01 − 28.27 | 0.74 |

A value's bar is the root of the sum of the squares of its changes, and at least one in the last place that is printed.

### The polymorph's values

| At 300 K | Value | Error bar | The bar covers |
| --- | --- | --- | --- |
| Volume expansion, first order (10⁻⁶/K) | 44.5 | ±6.1 | supercell, mesh and strain; the two theories |
| Volume expansion, quasi-harmonic over volume (10⁻⁶/K) | 50.2 | ±6.2 | the two theories; the fit's range |
| Grüneisen parameter, αBV/Cv | 0.57 | ±0.07 | supercell, mesh and strain; the two theories |
| Cp (J/(K mol of atoms)) | 20.29 | ±0.04 | supercell, mesh and strain; the expansion's bar |
| Vibrational entropy (J/(K mol of atoms)) | 24.29 | ±0.01 | supercell, mesh and strain |
| Static bulk modulus (GPa) | 31.0 | ±0.1 | supercell, mesh and strain |
| Bulk modulus, quasi-harmonic over volume (GPa) | 28.3 | ±0.7 | the fit's range |
| Cp (J/(g K)) | 0.613 | ±0.001 | supercell, mesh and strain; the expansion's bar |
| Debye temperature of the hot limit, from the mean square frequency (K) | 698 | not calculated | nothing |

The linear expansion of S30 at 300 K, to first order and in 10⁻⁶/K, is:

| Run | Along a | Along b | Along c | Least principal value | Middle | Greatest |
| --- | --- | --- | --- | --- | --- | --- |
| Main | 3.5 | 37.9 | 18.4 | −5.2 | 8.9 | 40.8 |
| Repeated with other settings | 2.8 | 39.9 | 20.8 | −5.6 | 8.9 | 43.5 |

As a test, six supercells were drawn from the harmonic phonons' own distribution of displacements, with zero-point motion. This is the rms force that the harmonic constants miss in them, as a share of the whole, at the first of 100, 300 and 600 K where it passes 40%. The test's supercell is smaller than the phonons', and has harmonic constants of its own. A large share need not shift an element's mean frequency much.

| T (K) | All atoms of S30 | F | Ti | Co | Sb | Yb | Au |
| --- | --- | --- | --- | --- | --- | --- | --- |
| 300 | 29% | 30% | 29% | 42% | 23% | 32% | 37% |
| 600 | 43% | 45% | 39% | 40% | 34% | 54% | 51% |

No bar covers anharmonicity beyond the quasi-harmonic level or the functional's error. The potential has no spins, so magnetic order, its heat capacity and its coupling to the lattice are left out. In S30 43% of the rms force at 600 K isn't harmonic, so its values at that temperature and above are rough. For Co in S30 42% of the rms force isn't harmonic at 300 K, so that element's motion is rough from there. No separate long-range electric term is added to the phonons, so the splitting of longitudinal from transverse optical modes is missing at Γ and rough near it. Values above room temperature assume that the phase survives.

## Thermal conductivity of the lattice of polymorph S30

The phonons here are calculated in the learned interatomic potential that was used for the structure search.

Phonons carry heat in two ways. Each mode travels as a particle until it is scattered, which gives κ = Σ c·v·v·τ/V from its heat capacity c, group velocity v and lifetime τ. Where branches lie closer together than their widths, heat also passes between them like a wave. That second part, the coherence, comes from the terms of the Green–Kubo formula that join two different branches at one wave vector, each weighted by a Lorentzian of their difference in frequency with the sum of their widths. It is negligible in simple crystals, but its share grows with temperature, and it can dominate in large or soft cells. Both need the modes' widths, and so the cubic part of the energy.

### Polymorph S30

The structure (46 atoms in the primitive cell) is at rest in the potential, and its harmonic constants come from a supercell of 3450 atoms.

#### How anharmonic it is

Six supercells were drawn at each temperature from the harmonic phonons' own distribution of displacements, with zero-point motion and without modes under 0.3 THz. The measure is the rms of the force that the harmonic constants miss, over the rms of the whole force. The test's supercell is smaller than the phonons', and has harmonic constants of its own. Perturbation theory is taken here to be rough where that passes 0.4.

| T (K) | All atoms | F | Ti | Co | Sb | Yb | Au |
| --- | --- | --- | --- | --- | --- | --- | --- |
| 100 | 0.201 | 0.198 | 0.208 | 0.284 | 0.173 | 0.232 | 0.222 |
| 300 | 0.293 | 0.297 | 0.288 | 0.420 | 0.227 | 0.322 | 0.371 |
| 600 | 0.429 | 0.452 | 0.389 | 0.401 | 0.337 | 0.536 | 0.515 |

#### Third-order force constants

Each atom of the primitive cell was moved by ±0.03 Å along each axis, together with each atom within 5.35 Å of it, in a supercell of 184 atoms. That took 78,264 supercells. From the force F on a third atom, Φ = −[F(+,+) − F(+,−) − F(−,+) + F(−,−)]/(4h²), where h is the step. The constants were kept for the 49,828 ordered sets of three atoms, the first in the primitive cell, that all lie within that range of one another. They should not depend on the order of the three, and averaging over the orders changed them by 0.31%. They should also sum to zero over any one atom, since moving the whole crystal costs nothing. The cut-off breaks that rule slightly, and restoring it changed them by 1.00%.

#### Widths

A mode decays into two others, or merges with one, at a rate given by the golden rule, and its width is that rate over 2π. The sum runs over a mesh of 112 wave vectors, of which 58 are distinct, with tetrahedra for the conservation of energy. Natural isotopes add a width that doesn't depend on temperature. Widths here are full widths in THz, and a lifetime is τ = 1/(2π × width). These are the optical modes at Γ. The rule fails for a mode that is wider than its frequency, and overstates the isotopes' width in a flat branch. No separate long-range electric term is added to the phonons, so the splitting of longitudinal from transverse optical modes is missing at Γ and rough near it.

| Mode | THz | Width at 100 K | 300 K | 600 K | From isotopes | Lifetime at 300 K (ps) |
| --- | --- | --- | --- | --- | --- | --- |
| 4 | 1.27 | 0.0189 | 0.0670 | 0.1368 | 0.0000 | 2.37 |
| 5 | 1.38 | 0.0189 | 0.0695 | 0.1427 | 0.0000 | 2.29 |
| 6 | 1.49 | 0.0267 | 0.0975 | 0.2000 | 0.0000 | 1.63 |
| 7 | 1.63 | 0.0268 | 0.1027 | 0.2120 | 0.0000 | 1.55 |
| 8 | 1.77 | 0.0193 | 0.0727 | 0.1498 | 0.0000 | 2.19 |
| 9 | 1.86 | 0.0157 | 0.0589 | 0.1216 | 0.0000 | 2.70 |
| 10 | 1.97 | 0.0234 | 0.0873 | 0.1796 | 0.0000 | 1.82 |
| 11 | 2.04 | 0.0212 | 0.0814 | 0.1685 | 0.0000 | 1.95 |
| 12 | 2.19 | 0.0332 | 0.1242 | 0.2553 | 0.0000 | 1.28 |
| 13 | 2.37 | 0.0283 | 0.1051 | 0.2163 | 0.0001 | 1.51 |
| 14 | 2.39 | 0.0315 | 0.1152 | 0.2365 | 0.0000 | 1.38 |
| 15 | 2.46 | 0.0291 | 0.1112 | 0.2300 | 0.0002 | 1.43 |
| 16 | 2.52 | 0.0265 | 0.1016 | 0.2101 | 0.0000 | 1.57 |
| 17 | 2.57 | 0.0420 | 0.1516 | 0.3108 | 0.0000 | 1.05 |
| 18 | 2.70 | 0.0341 | 0.1292 | 0.2667 | 0.0001 | 1.23 |
| 19 | 2.74 | 0.0269 | 0.1032 | 0.2131 | 0.0001 | 1.54 |
| 20 | 2.82 | 0.0308 | 0.1136 | 0.2341 | 0.0001 | 1.40 |
| 21 | 2.89 | 0.0489 | 0.1821 | 0.3742 | 0.0000 | 0.874 |
| 22 | 3.01 | 0.0331 | 0.1297 | 0.2689 | 0.0001 | 1.23 |
| 23 | 3.15 | 0.0427 | 0.1548 | 0.3182 | 0.0001 | 1.03 |
| 24 | 3.16 | 0.0506 | 0.1917 | 0.3957 | 0.0000 | 0.830 |
| 25 | 3.26 | 0.0473 | 0.1740 | 0.3591 | 0.0001 | 0.914 |
| 26 | 3.38 | 0.0514 | 0.1911 | 0.3936 | 0.0001 | 0.832 |
| 27 | 3.44 | 0.0514 | 0.1856 | 0.3817 | 0.0001 | 0.857 |
| 28 | 3.65 | 0.0629 | 0.2210 | 0.4529 | 0.0001 | 0.720 |
| 29 | 3.70 | 0.0454 | 0.1619 | 0.3324 | 0.0000 | 0.983 |
| 30 | 3.77 | 0.0620 | 0.2154 | 0.4409 | 0.0000 | 0.739 |
| 31 | 3.97 | 0.0577 | 0.2089 | 0.4299 | 0.0004 | 0.760 |
| 32 | 4.02 | 0.0712 | 0.2542 | 0.5233 | 0.0002 | 0.625 |
| 33 | 4.04 | 0.0544 | 0.2059 | 0.4271 | 0.0001 | 0.773 |
| 34 | 4.25 | 0.0652 | 0.2431 | 0.5054 | 0.0001 | 0.654 |
| 35 | 4.29 | 0.0635 | 0.2335 | 0.4835 | 0.0001 | 0.681 |
| 36 | 4.42 | 0.0729 | 0.2638 | 0.5451 | 0.0002 | 0.603 |
| 37 | 4.51 | 0.0581 | 0.2168 | 0.4503 | 0.0002 | 0.733 |
| 38 | 4.59 | 0.0690 | 0.2542 | 0.5260 | 0.0000 | 0.626 |
| 39 | 4.75 | 0.0724 | 0.2698 | 0.5579 | 0.0001 | 0.590 |
| 40 | 4.76 | 0.0756 | 0.2566 | 0.5247 | 0.0001 | 0.620 |
| 41 | 4.92 | 0.0748 | 0.2582 | 0.5299 | 0.0001 | 0.616 |
| 42 | 5.11 | 0.0760 | 0.2649 | 0.5456 | 0.0007 | 0.599 |
| 43 | 5.16 | 0.0719 | 0.2583 | 0.5337 | 0.0001 | 0.616 |
| 44 | 5.28 | 0.1009 | 0.3432 | 0.7023 | 0.0001 | 0.464 |
| 45 | 5.33 | 0.0870 | 0.2876 | 0.5875 | 0.0001 | 0.553 |
| 46 | 5.38 | 0.0684 | 0.2288 | 0.4678 | 0.0001 | 0.695 |
| 47 | 5.49 | 0.0884 | 0.2934 | 0.6004 | 0.0003 | 0.542 |
| 48 | 5.60 | 0.0926 | 0.2980 | 0.6090 | 0.0002 | 0.534 |
| 49 | 5.69 | 0.0864 | 0.2955 | 0.6076 | 0.0001 | 0.538 |
| 50 | 5.83 | 0.0855 | 0.2821 | 0.5766 | 0.0001 | 0.564 |
| 51 | 5.96 | 0.0911 | 0.3033 | 0.6215 | 0.0002 | 0.524 |
| 52 | 6.10 | 0.0966 | 0.3207 | 0.6572 | 0.0001 | 0.496 |
| 53 | 6.15 | 0.0907 | 0.3038 | 0.6232 | 0.0001 | 0.524 |
| 54 | 6.20 | 0.1106 | 0.3547 | 0.7214 | 0.0001 | 0.448 |
| 55 | 6.31 | 0.1202 | 0.3948 | 0.8078 | 0.0002 | 0.403 |
| 56 | 6.36 | 0.0766 | 0.2541 | 0.5230 | 0.0001 | 0.626 |
| 57 | 6.50 | 0.0851 | 0.2747 | 0.5614 | 0.0007 | 0.578 |
| 58 | 6.67 | 0.0981 | 0.3043 | 0.6172 | 0.0002 | 0.523 |
| 59 | 6.73 | 0.0677 | 0.2338 | 0.4849 | 0.0006 | 0.679 |
| 60 | 6.81 | 0.0847 | 0.2787 | 0.5720 | 0.0002 | 0.571 |
| 61 | 6.93 | 0.0991 | 0.3166 | 0.6464 | 0.0001 | 0.503 |
| 62 | 7.07 | 0.1080 | 0.3387 | 0.6908 | 0.0002 | 0.470 |
| 63 | 7.09 | 0.1050 | 0.3199 | 0.6492 | 0.0001 | 0.497 |
| 64 | 7.20 | 0.1059 | 0.3333 | 0.6803 | 0.0006 | 0.477 |
| 65 | 7.36 | 0.1064 | 0.3336 | 0.6830 | 0.0007 | 0.476 |
| 66 | 7.40 | 0.0954 | 0.3030 | 0.6209 | 0.0002 | 0.525 |
| 67 | 7.57 | 0.1221 | 0.3834 | 0.7831 | 0.0004 | 0.415 |
| 68 | 7.63 | 0.0867 | 0.2664 | 0.5419 | 0.0001 | 0.597 |
| 69 | 7.73 | 0.1149 | 0.3463 | 0.7043 | 0.0002 | 0.459 |
| 70 | 7.79 | 0.1069 | 0.3276 | 0.6655 | 0.0001 | 0.486 |
| 71 | 7.94 | 0.1152 | 0.3284 | 0.6620 | 0.0002 | 0.484 |
| 72 | 8.11 | 0.0918 | 0.2624 | 0.5288 | 0.0002 | 0.606 |
| 73 | 8.20 | 0.0933 | 0.2732 | 0.5528 | 0.0004 | 0.582 |
| 74 | 8.29 | 0.0851 | 0.2553 | 0.5201 | 0.0004 | 0.622 |
| 75 | 8.42 | 0.0800 | 0.2219 | 0.4457 | 0.0002 | 0.716 |
| 76 | 8.60 | 0.1666 | 0.4548 | 0.9114 | 0.0005 | 0.350 |
| 77 | 8.63 | 0.0852 | 0.2350 | 0.4711 | 0.0006 | 0.676 |
| 78 | 8.71 | 0.1052 | 0.2962 | 0.5987 | 0.0004 | 0.537 |
| 79 | 8.75 | 0.1090 | 0.3020 | 0.6070 | 0.0004 | 0.526 |
| 80 | 8.88 | 0.0933 | 0.2675 | 0.5427 | 0.0004 | 0.594 |
| 81 | 8.92 | 0.1210 | 0.3205 | 0.6386 | 0.0007 | 0.495 |
| 82 | 9.01 | 0.1097 | 0.2986 | 0.6001 | 0.0002 | 0.533 |
| 83 | 9.07 | 0.0962 | 0.2766 | 0.5591 | 0.0011 | 0.573 |
| 84 | 9.12 | 0.1408 | 0.3752 | 0.7478 | 0.0003 | 0.424 |
| 85 | 9.27 | 0.1269 | 0.3433 | 0.6878 | 0.0013 | 0.462 |
| 86 | 9.30 | 0.1102 | 0.2949 | 0.5908 | 0.0011 | 0.538 |
| 87 | 9.38 | 0.1180 | 0.3214 | 0.6452 | 0.0005 | 0.494 |
| 88 | 9.46 | 0.1205 | 0.3214 | 0.6428 | 0.0001 | 0.495 |
| 89 | 9.54 | 0.1298 | 0.3675 | 0.7442 | 0.0010 | 0.432 |
| 90 | 9.66 | 0.1285 | 0.3486 | 0.6992 | 0.0005 | 0.456 |
| 91 | 9.85 | 0.0980 | 0.2766 | 0.5600 | 0.0026 | 0.570 |
| 92 | 9.90 | 0.1055 | 0.2782 | 0.5565 | 0.0077 | 0.557 |
| 93 | 10.01 | 0.1345 | 0.3517 | 0.7032 | 0.0015 | 0.451 |
| 94 | 10.18 | 0.1496 | 0.4161 | 0.8372 | 0.0031 | 0.380 |
| 95 | 10.33 | 0.2345 | 0.6240 | 1.2490 | 0.0158 | 0.249 |
| 96 | 10.51 | 0.1125 | 0.3194 | 0.6493 | 0.0036 | 0.493 |
| 97 | 10.59 | 0.1575 | 0.4580 | 0.9385 | 0.0000 | 0.348 |
| 98 | 10.76 | 0.2548 | 0.6955 | 1.4009 | 0.0004 | 0.229 |
| 99 | 10.91 | 0.1933 | 0.5303 | 1.0692 | 0.0000 | 0.300 |
| 100 | 11.42 | 0.1379 | 0.3839 | 0.7812 | 0.0106 | 0.403 |
| 101 | 11.81 | 0.2417 | 0.6303 | 1.2596 | 0.0258 | 0.243 |
| 102 | 12.26 | 0.2085 | 0.5696 | 1.1478 | 0.0000 | 0.279 |
| 103 | 12.75 | 0.2307 | 0.5965 | 1.1952 | 0.0000 | 0.267 |
| 104 | 13.12 | 0.1713 | 0.4518 | 0.9055 | 0.0008 | 0.352 |
| 105 | 13.46 | 0.2055 | 0.5313 | 1.0643 | 0.0002 | 0.299 |
| 106 | 13.89 | 0.1876 | 0.4607 | 0.9169 | 0.0000 | 0.345 |
| 107 | 14.34 | 0.2572 | 0.5739 | 1.1163 | 0.0001 | 0.277 |
| 108 | 15.02 | 0.1950 | 0.4513 | 0.8861 | 0.0001 | 0.353 |
| 109 | 15.16 | 0.2283 | 0.5042 | 0.9778 | 0.0020 | 0.314 |
| 110 | 15.58 | 0.1799 | 0.4102 | 0.8034 | 0.0076 | 0.381 |
| 111 | 15.74 | 0.1862 | 0.4260 | 0.8321 | 0.0032 | 0.371 |
| 112 | 16.12 | 0.1865 | 0.4161 | 0.8106 | 0.0060 | 0.377 |
| 113 | 16.32 | 0.2018 | 0.4376 | 0.8466 | 0.0102 | 0.355 |
| 114 | 16.54 | 0.2431 | 0.5046 | 0.9633 | 0.0060 | 0.312 |
| 115 | 16.64 | 0.2380 | 0.4820 | 0.9164 | 0.0025 | 0.329 |
| 116 | 16.87 | 0.2241 | 0.4618 | 0.8809 | 0.0013 | 0.344 |
| 117 | 17.17 | 0.1870 | 0.4033 | 0.7774 | 0.0000 | 0.395 |
| 118 | 17.31 | 0.1915 | 0.3831 | 0.7251 | 0.0025 | 0.413 |
| 119 | 17.92 | 0.1458 | 0.3119 | 0.5973 | 0.0046 | 0.503 |
| 120 | 18.07 | 0.1898 | 0.3765 | 0.7092 | 0.0004 | 0.422 |
| 121 | 18.38 | 0.2354 | 0.4663 | 0.8763 | 0.0010 | 0.341 |
| 122 | 18.78 | 0.1642 | 0.3190 | 0.5960 | 0.0021 | 0.496 |
| 123 | 19.49 | 0.1770 | 0.3277 | 0.6055 | 0.0000 | 0.486 |
| 124 | 19.61 | 0.2029 | 0.3708 | 0.6833 | 0.0110 | 0.417 |
| 125 | 19.85 | 0.2401 | 0.4088 | 0.7392 | 0.0011 | 0.388 |
| 126 | 20.09 | 0.1188 | 0.2263 | 0.4204 | 0.0011 | 0.700 |
| 127 | 20.32 | 0.0962 | 0.1869 | 0.3475 | 0.0001 | 0.851 |
| 128 | 20.73 | 0.0890 | 0.1648 | 0.3028 | 0.0009 | 0.961 |
| 129 | 21.16 | 0.2761 | 0.4608 | 0.8267 | 0.0025 | 0.344 |
| 130 | 21.83 | 0.0710 | 0.1271 | 0.2310 | 0.0047 | 1.21 |
| 131 | 21.97 | 0.1153 | 0.2003 | 0.3614 | 0.0196 | 0.724 |
| 132 | 22.34 | 0.0584 | 0.1061 | 0.1935 | 0.0201 | 1.26 |
| 133 | 22.62 | 0.0597 | 0.1008 | 0.1803 | 0.0018 | 1.55 |
| 134 | 23.01 | 0.0989 | 0.1674 | 0.2991 | 0.0218 | 0.841 |
| 135 | 23.09 | 0.0854 | 0.1419 | 0.2523 | 0.0010 | 1.11 |
| 136 | 23.45 | 0.0733 | 0.1182 | 0.2083 | 0.0067 | 1.27 |
| 137 | 23.83 | 0.0825 | 0.1326 | 0.2332 | 0.0086 | 1.13 |
| 138 | 24.11 | 0.1015 | 0.1590 | 0.2772 | 0.0369 | 0.812 |

Over the whole mesh at 300 K, with the branches numbered by frequency and the means weighted by heat capacity:

| Branch | Mean THz | Heat capacity (kJ/(m³ K)) | Mean speed (km/s) | Mean width (THz) | Particle conductivity (mW/(m K)) |
| --- | --- | --- | --- | --- | --- |
| 1 | 0.90 | 21.7 | 1.055 | 0.0368 | 94.3 |
| 2 | 1.06 | 21.7 | 1.079 | 0.0425 | 89.1 |
| 3 | 1.25 | 21.7 | 1.032 | 0.0474 | 53.8 |
| 4 | 1.39 | 21.8 | 0.644 | 0.0540 | 12.4 |
| 5 | 1.52 | 21.8 | 0.587 | 0.0603 | 9.5 |
| 6 | 1.64 | 21.8 | 0.675 | 0.0657 | 10.6 |
| 7 | 1.76 | 21.8 | 0.613 | 0.0712 | 8.1 |
| 8 | 1.87 | 21.8 | 0.630 | 0.0789 | 7.6 |
| 9 | 1.98 | 21.8 | 0.516 | 0.0846 | 4.6 |
| 10 | 2.06 | 21.7 | 0.485 | 0.0898 | 3.6 |
| 11 | 2.14 | 21.7 | 0.433 | 0.0940 | 3.1 |
| 12 | 2.25 | 21.7 | 0.435 | 0.0967 | 3.0 |
| 13 | 2.33 | 21.7 | 0.377 | 0.1034 | 2.0 |
| 14 | 2.42 | 21.7 | 0.348 | 0.1069 | 1.6 |
| 15 | 2.50 | 21.6 | 0.302 | 0.1066 | 1.2 |
| 16 | 2.59 | 21.6 | 0.338 | 0.1155 | 1.4 |
| 17 | 2.67 | 21.6 | 0.299 | 0.1221 | 1.1 |
| 18 | 2.74 | 21.6 | 0.308 | 0.1238 | 1.1 |
| 19 | 2.80 | 21.6 | 0.311 | 0.1276 | 1.1 |
| 20 | 2.89 | 21.5 | 0.340 | 0.1350 | 1.2 |
| 21 | 2.98 | 21.5 | 0.335 | 0.1527 | 1.1 |
| 22 | 3.06 | 21.5 | 0.335 | 0.1571 | 1.0 |
| 23 | 3.16 | 21.5 | 0.340 | 0.1779 | 0.9 |
| 24 | 3.25 | 21.4 | 0.280 | 0.1749 | 0.7 |
| 25 | 3.36 | 21.4 | 0.337 | 0.1707 | 0.9 |
| 26 | 3.46 | 21.4 | 0.285 | 0.1795 | 0.6 |
| 27 | 3.56 | 21.4 | 0.351 | 0.1784 | 1.0 |
| 28 | 3.66 | 21.3 | 0.276 | 0.1979 | 0.5 |
| 29 | 3.76 | 21.3 | 0.311 | 0.1963 | 0.7 |
| 30 | 3.86 | 21.2 | 0.297 | 0.2059 | 0.6 |
| 31 | 3.97 | 21.2 | 0.262 | 0.2198 | 0.4 |
| 32 | 4.05 | 21.2 | 0.280 | 0.2182 | 0.5 |
| 33 | 4.13 | 21.2 | 0.328 | 0.2174 | 0.7 |
| 34 | 4.23 | 21.1 | 0.314 | 0.2169 | 0.6 |
| 35 | 4.33 | 21.1 | 0.369 | 0.2283 | 0.8 |
| 36 | 4.44 | 21.0 | 0.297 | 0.2326 | 0.5 |
| 37 | 4.53 | 21.0 | 0.234 | 0.2423 | 0.3 |
| 38 | 4.64 | 21.0 | 0.246 | 0.2499 | 0.4 |
| 39 | 4.75 | 20.9 | 0.259 | 0.2521 | 0.3 |
| 40 | 4.84 | 20.9 | 0.275 | 0.2593 | 0.4 |
| 41 | 4.97 | 20.8 | 0.268 | 0.2647 | 0.4 |
| 42 | 5.08 | 20.8 | 0.241 | 0.2664 | 0.3 |
| 43 | 5.17 | 20.7 | 0.253 | 0.2697 | 0.3 |
| 44 | 5.27 | 20.7 | 0.230 | 0.2705 | 0.3 |
| 45 | 5.34 | 20.6 | 0.193 | 0.2790 | 0.2 |
| 46 | 5.40 | 20.6 | 0.235 | 0.2654 | 0.3 |
| 47 | 5.50 | 20.6 | 0.246 | 0.2818 | 0.3 |
| 48 | 5.59 | 20.5 | 0.215 | 0.2770 | 0.2 |
| 49 | 5.69 | 20.5 | 0.234 | 0.2755 | 0.3 |
| 50 | 5.79 | 20.4 | 0.299 | 0.2900 | 0.4 |
| 51 | 5.92 | 20.4 | 0.277 | 0.3013 | 0.3 |
| 52 | 6.02 | 20.3 | 0.282 | 0.3128 | 0.3 |
| 53 | 6.13 | 20.3 | 0.259 | 0.3125 | 0.3 |
| 54 | 6.21 | 20.2 | 0.249 | 0.3156 | 0.3 |
| 55 | 6.30 | 20.2 | 0.273 | 0.3065 | 0.3 |
| 56 | 6.41 | 20.1 | 0.295 | 0.3321 | 0.4 |
| 57 | 6.51 | 20.1 | 0.324 | 0.3112 | 0.4 |
| 58 | 6.63 | 20.0 | 0.241 | 0.2662 | 0.3 |
| 59 | 6.73 | 19.9 | 0.246 | 0.2808 | 0.3 |
| 60 | 6.83 | 19.9 | 0.283 | 0.2911 | 0.3 |
| 61 | 6.94 | 19.8 | 0.277 | 0.3047 | 0.3 |
| 62 | 7.03 | 19.8 | 0.236 | 0.3119 | 0.2 |
| 63 | 7.13 | 19.7 | 0.278 | 0.3201 | 0.3 |
| 64 | 7.24 | 19.6 | 0.290 | 0.3399 | 0.3 |
| 65 | 7.35 | 19.6 | 0.213 | 0.3249 | 0.2 |
| 66 | 7.43 | 19.5 | 0.244 | 0.3182 | 0.3 |
| 67 | 7.53 | 19.5 | 0.236 | 0.3228 | 0.2 |
| 68 | 7.62 | 19.4 | 0.241 | 0.3566 | 0.2 |
| 69 | 7.76 | 19.3 | 0.204 | 0.2869 | 0.2 |
| 70 | 7.86 | 19.3 | 0.260 | 0.2930 | 0.3 |
| 71 | 7.98 | 19.2 | 0.202 | 0.3177 | 0.2 |
| 72 | 8.05 | 19.1 | 0.181 | 0.3147 | 0.1 |
| 73 | 8.14 | 19.1 | 0.250 | 0.2837 | 0.3 |
| 74 | 8.32 | 19.0 | 0.211 | 0.2807 | 0.2 |
| 75 | 8.42 | 18.9 | 0.263 | 0.2929 | 0.3 |
| 76 | 8.50 | 18.8 | 0.302 | 0.2767 | 0.4 |
| 77 | 8.58 | 18.8 | 0.248 | 0.3050 | 0.3 |
| 78 | 8.64 | 18.8 | 0.234 | 0.3202 | 0.2 |
| 79 | 8.71 | 18.7 | 0.281 | 0.3120 | 0.3 |
| 80 | 8.81 | 18.6 | 0.241 | 0.2957 | 0.2 |
| 81 | 8.88 | 18.6 | 0.230 | 0.2715 | 0.2 |
| 82 | 8.96 | 18.5 | 0.276 | 0.2756 | 0.3 |
| 83 | 9.07 | 18.5 | 0.283 | 0.2958 | 0.3 |
| 84 | 9.20 | 18.4 | 0.251 | 0.3018 | 0.3 |
| 85 | 9.29 | 18.3 | 0.209 | 0.3178 | 0.2 |
| 86 | 9.35 | 18.3 | 0.223 | 0.3207 | 0.2 |
| 87 | 9.43 | 18.2 | 0.183 | 0.3060 | 0.1 |
| 88 | 9.52 | 18.1 | 0.173 | 0.3377 | 0.1 |
| 89 | 9.60 | 18.1 | 0.258 | 0.3504 | 0.2 |
| 90 | 9.74 | 18.0 | 0.278 | 0.3524 | 0.3 |
| 91 | 9.85 | 17.9 | 0.181 | 0.3118 | 0.1 |
| 92 | 9.90 | 17.9 | 0.119 | 0.3083 | 0.1 |
| 93 | 10.02 | 17.8 | 0.127 | 0.3276 | 0.1 |
| 94 | 10.16 | 17.7 | 0.363 | 0.4942 | 0.3 |
| 95 | 10.34 | 17.6 | 0.098 | 0.5044 | 0.0 |
| 96 | 10.51 | 17.4 | 0.108 | 0.3165 | 0.0 |
| 97 | 10.66 | 17.3 | 0.145 | 0.5249 | 0.0 |
| 98 | 10.81 | 17.2 | 0.132 | 0.5658 | 0.0 |
| 99 | 10.99 | 17.1 | 0.279 | 0.5701 | 0.2 |
| 100 | 11.43 | 16.7 | 0.095 | 0.4532 | 0.0 |
| 101 | 11.83 | 16.4 | 0.203 | 0.6557 | 0.1 |
| 102 | 12.47 | 15.9 | 0.321 | 0.6095 | 0.2 |
| 103 | 12.98 | 15.5 | 0.516 | 0.5214 | 0.8 |
| 104 | 13.41 | 15.1 | 0.647 | 0.5358 | 1.4 |
| 105 | 13.67 | 14.9 | 0.550 | 0.5658 | 0.5 |
| 106 | 14.30 | 14.4 | 0.845 | 0.5166 | 1.3 |
| 107 | 14.65 | 14.1 | 0.672 | 0.5394 | 0.7 |
| 108 | 15.10 | 13.8 | 0.386 | 0.4762 | 0.3 |
| 109 | 15.30 | 13.6 | 0.445 | 0.5402 | 0.3 |
| 110 | 15.64 | 13.3 | 0.637 | 0.4858 | 0.7 |
| 111 | 15.89 | 13.1 | 0.537 | 0.4548 | 0.6 |
| 112 | 16.17 | 12.9 | 0.518 | 0.4489 | 0.5 |
| 113 | 16.36 | 12.8 | 0.506 | 0.4455 | 0.5 |
| 114 | 16.58 | 12.6 | 0.488 | 0.4574 | 0.4 |
| 115 | 16.78 | 12.4 | 0.534 | 0.4584 | 0.5 |
| 116 | 17.03 | 12.2 | 0.444 | 0.4630 | 0.3 |
| 117 | 17.31 | 12.0 | 0.474 | 0.3977 | 0.5 |
| 118 | 17.59 | 11.8 | 0.801 | 0.4187 | 1.2 |
| 119 | 17.89 | 11.5 | 0.489 | 0.3474 | 0.6 |
| 120 | 18.24 | 11.3 | 0.790 | 0.4048 | 1.1 |
| 121 | 18.78 | 10.9 | 0.671 | 0.3920 | 0.9 |
| 122 | 19.09 | 10.6 | 0.687 | 0.4881 | 0.9 |
| 123 | 19.36 | 10.4 | 0.407 | 0.4443 | 0.3 |
| 124 | 19.61 | 10.2 | 0.451 | 0.3788 | 0.4 |
| 125 | 19.95 | 10.0 | 0.594 | 0.2992 | 0.8 |
| 126 | 20.23 | 9.8 | 0.370 | 0.1974 | 0.4 |
| 127 | 20.42 | 9.6 | 0.578 | 0.2851 | 0.8 |
| 128 | 20.82 | 9.4 | 0.582 | 0.2033 | 1.0 |
| 129 | 21.22 | 9.1 | 0.745 | 0.2642 | 1.2 |
| 130 | 21.78 | 8.7 | 0.259 | 0.1357 | 0.3 |
| 131 | 22.02 | 8.5 | 0.476 | 0.1862 | 1.0 |
| 132 | 22.37 | 8.3 | 0.461 | 0.1631 | 1.0 |
| 133 | 22.72 | 8.1 | 0.434 | 0.1447 | 0.9 |
| 134 | 22.97 | 7.9 | 0.459 | 0.1445 | 0.8 |
| 135 | 23.32 | 7.7 | 0.320 | 0.1862 | 0.4 |
| 136 | 23.55 | 7.5 | 0.505 | 0.1809 | 0.8 |
| 137 | 24.01 | 7.3 | 0.567 | 0.1898 | 0.8 |
| 138 | 24.31 | 7.1 | 0.538 | 0.2149 | 0.7 |

The heat capacity comes to 2.44 MJ/(m³ K), and the last column to 0.364 W/(m K). The mean mode moves at 0.35 km/s and has a width of 0.28 THz, against a mean spacing between branches of 24.47/138 = 0.18 THz. Weighted by the particle conductivity, the median speed is 1.70 km/s, the median lifetime 4.9 ps and the median mean free path 8.0 nm.

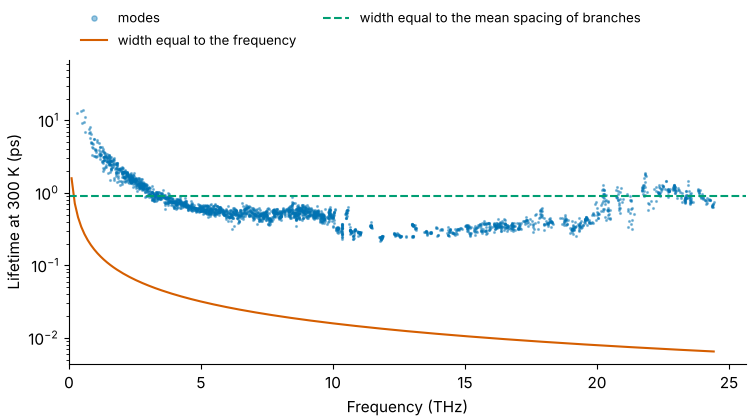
The lifetimes at 300 K of 2,500 modes of S30, picked at random from the mesh's distinct wave vectors. Modes below the dashed line overlap their neighbours, as do some above it where branches crowd. Below the solid line a mode would hardly oscillate, and none of those drawn lies there.

#### The conductivity

Conductivities are in W/(m K). x, y and z are the Cartesian axes in which the conventional cell's unit vectors are a = (1.000, 0.001, 0.005), b = (−0.188, 0.982, −0.009), c = (−0.050, −0.501, 0.864).

| T (K) | xx | yy | zz | yz | xz | xy | Mean as particles | Mean between branches | Mean in total | Width ÷ frequency, capped at 100%, mean by heat capacity |
| --- | --- | --- | --- | --- | --- | --- | --- | --- | --- | --- |
| 50 | 4.475 | 2.735 | 2.030 | 0.204 | −0.168 | −0.191 | 3.043 | 0.038 | 3.080 | 0.5% |
| 100 | 1.847 | 1.179 | 0.919 | 0.082 | −0.068 | −0.074 | 1.163 | 0.151 | 1.315 | 1.3% |
| 150 | 1.303 | 0.893 | 0.737 | 0.062 | −0.048 | −0.054 | 0.726 | 0.252 | 0.978 | 2.1% |
| 200 | 1.103 | 0.806 | 0.696 | 0.058 | −0.040 | −0.050 | 0.537 | 0.331 | 0.868 | 2.8% |
| 300 | 0.957 | 0.767 | 0.698 | 0.060 | −0.035 | −0.051 | 0.364 | 0.444 | 0.807 | 4.1% |
| 400 | 0.903 | 0.766 | 0.717 | 0.062 | −0.031 | −0.051 | 0.278 | 0.517 | 0.795 | 5.4% |
| 500 | 0.876 | 0.773 | 0.733 | 0.063 | −0.028 | −0.051 | 0.226 | 0.568 | 0.794 | 6.7% |
| 600 | 0.861 | 0.780 | 0.747 | 0.063 | −0.026 | −0.050 | 0.190 | 0.605 | 0.796 | 7.9% |
| 750 | 0.849 | 0.790 | 0.764 | 0.063 | −0.022 | −0.049 | 0.154 | 0.647 | 0.801 | 9.9% |
| 900 | 0.844 | 0.800 | 0.778 | 0.062 | −0.019 | −0.047 | 0.129 | 0.678 | 0.807 | 11.8% |

At 300 K the principal values are 0.664, 0.780 and 0.978, and the terms between branches give 55% of the mean. From 300 to 600 K the mean goes as T to the power −0.02, where particles with a classical heat capacity would give −1. The value at 50 K hangs on few modes, and is the least sure.

With the heat capacity C, the mean conductivity gives the diffusivity κ/C, which sets how fast a change of temperature spreads, and the effusivity √(κC), which sets how much heat a surface takes up.

| T (K) | κ (W/(m K)) | C (MJ/(m³ K)) | Diffusivity (mm²/s) | Effusivity (W √s/(m² K)) |
| --- | --- | --- | --- | --- |
| 100 | 1.31 | 1.23 | 1.07 | 1270 |
| 300 | 0.807 | 2.44 | 0.331 | 1400 |
| 600 | 0.796 | 2.84 | 0.280 | 1500 |

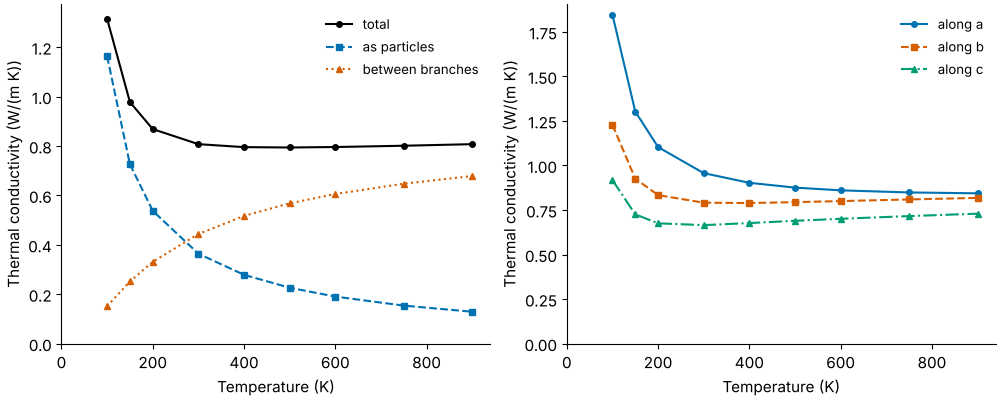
The lattice's thermal conductivity of S30, from the first run (on a mesh, with Lorentzian lines), as the mean over directions with its two parts (left), and in total along the conventional cell's axes (right).

#### Which phonons carry it

| Frequency (THz) | Particle conductivity at 300 K (mW/(m K)) |
| --- | --- |
| 0.00 to 1.22 | 227.3 |
| 1.22 to 2.45 | 75.7 |
| 2.45 to 3.67 | 13.9 |
| 3.67 to 4.89 | 6.6 |
| 4.89 to 6.12 | 3.7 |
| 6.12 to 7.34 | 3.7 |
| 7.34 to 8.57 | 2.9 |
| 8.57 to 9.79 | 3.2 |
| 9.79 to 11.01 | 0.8 |
| 11.01 to 12.24 | 0.1 |
| 12.24 to 13.46 | 1.0 |
| 13.46 to 14.68 | 3.6 |
| 14.68 to 15.91 | 2.0 |
| 15.91 to 17.13 | 2.5 |
| 17.13 to 18.35 | 3.3 |
| 18.35 to 19.58 | 2.3 |
| 19.58 to 20.80 | 2.6 |
| 20.80 to 22.03 | 2.3 |
| 22.03 to 23.25 | 3.7 |
| 23.25 to 24.47 | 2.7 |

| Mean free path up to (nm) | Share of the particle conductivity |
| --- | --- |
| 0.12 | 0.9% |
| 0.24 | 5.1% |
| 0.48 | 11.7% |
| 0.96 | 18.1% |
| 1.9 | 26.3% |
| 3.9 | 36.6% |
| 7.7 | 48.2% |
| 15 | 59.7% |
| 31 | 85.3% |

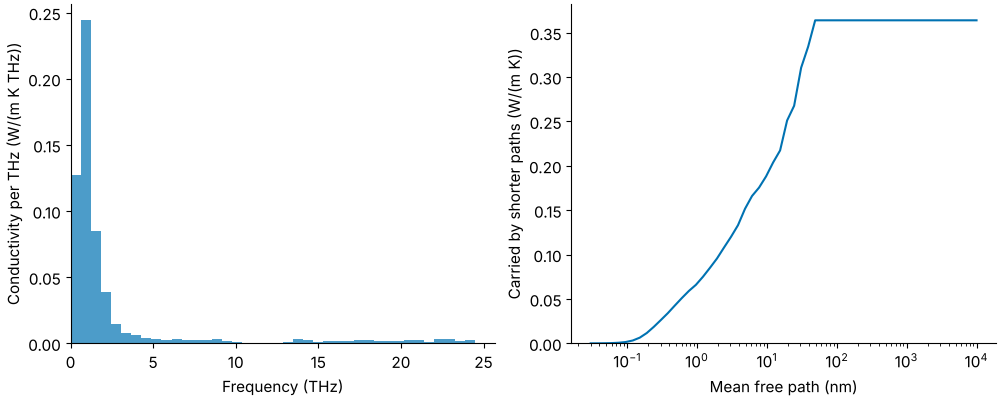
Which phonons of S30 carry the particle part of the conductivity at 300 K, by frequency (left) and accumulated over mean free path (right). Half of it comes from under 1.0 THz, and half from paths shorter than 8.0 nm.

Walls a distance L apart add a rate of about v/L to each mode. This is the mean conductivity with them, taking the terms between branches as unchanged, beside that of an isotopically pure crystal.

| T (K) | Large crystal | L = 10 nm | L = 30 nm | L = 100 nm | L = 1,000 nm | No isotopes |
| --- | --- | --- | --- | --- | --- | --- |
| 100 | 1.31 | 0.509 | 0.719 | 0.969 | 1.25 | 1.32 |
| 300 | 0.807 | 0.650 | 0.714 | 0.767 | 0.802 | 0.809 |
| 600 | 0.796 | 0.740 | 0.767 | 0.785 | 0.795 | 0.797 |

#### Convergence

At 300 K, as means over directions in W/(m K):

| Run | Wave vectors | Range of the constants (Å) | As particles | Between branches | Total |
| --- | --- | --- | --- | --- | --- |
| Main | 112 | 5.35 | 0.364 | 0.444 | 0.807 |
| Coarser mesh | 45 | 5.35 | 0.314 | 0.438 | 0.752 |
| Coarser mesh and shorter range | 45 | 4.39 | 0.287 | 0.442 | 0.729 |

The runs' differences give an error bar on the mean at 300 K. Where the finer mesh gives more, what a mesh misses is taken to go as its spacing.

| Source | Arithmetic | Change (W/(m K)) |
| --- | --- | --- |
| Mesh, carried on to an endless one | (0.807 − 0.752)/(∛(112/45) − 1) | 0.155 |
| Range of the constants | 0.729 − 0.752 | −0.023 |

The root of the sum of their squares is 0.157 W/(m K).

A finite mesh misses the longest sound waves, and relaxation times treat collisions that keep the crystal momentum as if they resisted the flow. Both tend to make the value too low, and leaving out four-phonon scattering and defects makes it too high.

### The polymorph's values

At 300 K the mean is 0.81 ± 0.16 W/(m K). That bar is the mean's alone, and covers the mesh and the range of the third-order constants, but those constants weren't tested against DFT for S30. It doesn't cover the harmonic supercell's size, four-phonon scattering, the shift of frequencies with temperature or defects, which may matter more.

At 300 K S30 conducts 0.957, 0.791 and 0.665 W/(m K) along its conventional axes a, b and c. Half of its particle part comes from mean free paths under 8.0 nm, and grains of 30 nm would bring the mean down to 0.714 W/(m K).

The potential has no spins, so magnetic order, its heat capacity and its coupling to the lattice are left out. In S30 43% of the rms force at 600 K isn't harmonic, so its values at that temperature and above are rough. For Co in S30 42% of the rms force isn't harmonic at 300 K, so that element's motion is rough from there. No separate long-range electric term is added to the phonons, so the splitting of longitudinal from transverse optical modes is missing at Γ and rough near it. The values are for a perfect crystal, and assume that the phase survives at each temperature.



## Inelastic neutron scattering of polymorph S30

The phonons here are calculated in the learned interatomic potential that was used for the structure search.

A neutron that creates a phonon loses that phonon's energy, so the scattering at each momentum transfer Q maps the spectrum. For one mode of angular frequency ω and eigenvector e, the strength is |Σ b·exp(−Q·U·Q/2)·(Q·e)/√m|²·(n + 1)·ħ/(2ω). Σ runs over the primitive cell's N atoms, b is the natural element's coherent scattering length in pymatgen's table, U the atom's mean square displacement, m its mass and n the mode's occupation. The dynamical matrix is taken at Q with the atoms' positions in its phases, so e already holds the phase factor through which the atoms interfere. S(Q, E) is the sum of the strengths in an energy bin, averaged over the directions of Q, and divided by N and by the bin's width. Modes under 0.1 THz are left out.

### Polymorph S30

The phonons are the learned potential's, from a supercell of 3450 atoms. In each of 40 shells of Q, 0.25 1/Å thick, 100 vectors were drawn at random. The table gives S(Q, E) in thousandths of fm² per meV and atom, averaged over ranges of Q in 1/Å. Empty rows are skipped. Below the optical modes the scattering comes from few of the vectors, and is the least sure. Warming fills the low modes, but its thermal factor also weakens every one-phonon line, so the warm spectrum can lie under the cold one at high energies.

| Energy (meV) | 20 K, Q 0 to 2 | 20 K, Q 2 to 4 | 20 K, Q 4 to 6 | 20 K, Q 6 to 8 | 20 K, Q 8 to 10 | 300 K, Q 2 to 10 |
| --- | --- | --- | --- | --- | --- | --- |
| 0.0 to 2.6 | 0.5 | 22.6 | 34.3 | 37.3 | 99.0 | 248.7 |
| 2.6 to 5.3 | 1.7 | 32.3 | 78.7 | 127.5 | 188.4 | 309.4 |
| 5.3 to 7.9 | 2.6 | 48.9 | 116.1 | 196.9 | 278.3 | 307.1 |
| 7.9 to 10.5 | 2.7 | 54.2 | 128.2 | 214.7 | 288.6 | 237.9 |
| 10.5 to 13.2 | 2.6 | 47.4 | 116.1 | 185.0 | 264.3 | 182.7 |
| 13.2 to 15.8 | 1.8 | 33.7 | 79.8 | 135.2 | 187.1 | 114.0 |
| 15.8 to 18.4 | 1.8 | 29.3 | 69.5 | 117.4 | 160.5 | 90.7 |
| 18.4 to 21.0 | 1.7 | 23.6 | 57.4 | 97.8 | 133.4 | 68.6 |
| 21.0 to 23.7 | 2.2 | 26.2 | 62.3 | 104.9 | 152.5 | 70.2 |
| 23.7 to 26.3 | 1.9 | 18.7 | 45.8 | 78.2 | 108.4 | 47.1 |
| 26.3 to 28.9 | 2.1 | 16.8 | 41.4 | 72.7 | 98.4 | 40.3 |
| 28.9 to 31.6 | 2.8 | 15.2 | 38.5 | 67.7 | 96.0 | 35.0 |
| 31.6 to 34.2 | 2.7 | 12.2 | 30.3 | 53.9 | 76.2 | 26.2 |
| 34.2 to 36.8 | 3.9 | 15.6 | 40.1 | 70.4 | 102.8 | 34.7 |
| 36.8 to 39.5 | 3.6 | 12.2 | 32.6 | 57.9 | 87.0 | 28.7 |
| 39.5 to 42.1 | 3.0 | 9.4 | 25.0 | 45.0 | 66.0 | 22.1 |
| 42.1 to 44.7 | 1.8 | 6.1 | 16.4 | 28.3 | 44.7 | 15.2 |
| 44.7 to 47.4 | 0.8 | 3.4 | 8.6 | 15.3 | 22.1 | 8.0 |
| 47.4 to 50.0 | 0.3 | 1.4 | 3.5 | 6.1 | 9.0 | 3.0 |
| 50.0 to 52.6 | 0.2 | 1.6 | 3.9 | 6.6 | 9.9 | 3.7 |
| 52.6 to 55.3 | 0.2 | 2.2 | 5.7 | 9.5 | 14.8 | 5.1 |
| 55.3 to 57.9 | 0.2 | 2.2 | 5.9 | 11.3 | 14.5 | 5.4 |
| 57.9 to 60.5 | 0.1 | 1.7 | 3.7 | 7.1 | 10.2 | 3.5 |
| 60.5 to 63.1 | 0.3 | 2.4 | 6.3 | 11.7 | 16.0 | 5.7 |
| 63.1 to 65.8 | 0.2 | 2.3 | 6.0 | 11.6 | 15.0 | 5.3 |
| 65.8 to 68.4 | 0.3 | 2.8 | 7.2 | 13.3 | 17.2 | 6.1 |
| 68.4 to 71.0 | 0.4 | 2.9 | 6.9 | 13.6 | 17.6 | 6.2 |
| 71.0 to 73.7 | 0.3 | 2.1 | 5.8 | 10.2 | 14.4 | 4.6 |
| 73.7 to 76.3 | 0.3 | 1.8 | 4.7 | 8.1 | 11.4 | 3.7 |
| 76.3 to 78.9 | 0.3 | 1.3 | 3.4 | 6.1 | 9.2 | 2.8 |
| 78.9 to 81.6 | 0.5 | 2.1 | 5.5 | 10.9 | 15.8 | 4.9 |
| 81.6 to 84.2 | 0.5 | 2.0 | 5.0 | 9.4 | 13.8 | 3.9 |
| 84.2 to 86.8 | 0.4 | 1.4 | 3.8 | 6.8 | 9.9 | 3.0 |
| 86.8 to 89.5 | 0.2 | 0.8 | 1.9 | 3.5 | 5.2 | 1.5 |
| 89.5 to 92.1 | 0.3 | 1.5 | 4.0 | 6.8 | 10.5 | 2.6 |
| 92.1 to 94.7 | 0.3 | 1.2 | 3.8 | 6.4 | 9.2 | 2.5 |
| 94.7 to 97.3 | 0.3 | 1.4 | 4.0 | 6.6 | 9.5 | 2.4 |
| 97.3 to 100.0 | 0.2 | 0.9 | 2.8 | 4.2 | 6.5 | 1.7 |
| 100.0 to 102.6 | 0.1 | 0.5 | 1.3 | 2.5 | 3.5 | 0.9 |

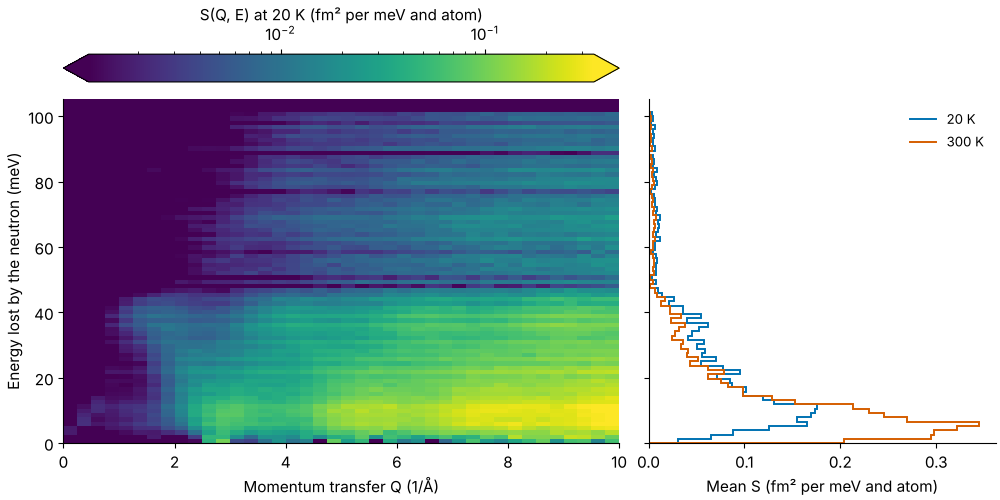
The coherent one-phonon scattering by a powder of S30 at 20 K (left, on a logarithmic scale), and its mean over Q from 2 to 10 1/Å at two temperatures (right). The speckle comes from sampling 100 vectors in each shell of Q.

These are the peaks of the mean spectrum at 20 K. A peak is a bin, 1.32 meV wide, that stands over three combined standard errors above the dip between it and any higher one. The search starts after the first bin that lies wholly above 0.1 THz, and at most the ten highest are listed.

| Energy (meV) | THz | S (fm² per meV and atom) | Standard error of S over ten batches of directions |
| --- | --- | --- | --- |
| 5.9 | 1.43 | 0.1655 | ±0.0024 |
| 11.2 | 2.70 | 0.1755 | ±0.0013 |
| 21.7 | 5.25 | 0.0953 | ±0.0017 |
| 25.7 | 6.20 | 0.0705 | ±0.0008 |
| 28.3 | 6.84 | 0.0592 | ±0.0007 |
| 30.9 | 7.47 | 0.0579 | ±0.0007 |
| 36.2 | 8.75 | 0.0619 | ±0.0007 |
| 38.8 | 9.38 | 0.0551 | ±0.0005 |
| 44.1 | 10.66 | 0.0266 | ±0.0004 |
| 69.1 | 16.70 | 0.0124 | ±0.0001 |

### Limits

As a test, six supercells were drawn from the harmonic phonons' own distribution of displacements, with zero-point motion. This is the rms force that the harmonic constants miss in them, as a share of the whole, at the first of 100, 300 and 600 K where it passes 40%. The test's supercell is smaller than the phonons', and has harmonic constants of its own. A large share need not shift an element's mean frequency much.

| T (K) | All atoms of S30 | F | Ti | Co | Sb | Yb | Au |
| --- | --- | --- | --- | --- | --- | --- | --- |
| 300 | 29% | 30% | 29% | 42% | 23% | 32% | 37% |
| 600 | 43% | 45% | 39% | 40% | 34% | 54% | 51% |

The bars cover the sampling alone. Incoherent scattering, absorption, scattering by several phonons and the modes' widths are left out, as is which Q and E an instrument can reach. In S30 43% of the rms force at 600 K isn't harmonic, so its values at that temperature and above are rough. For Co in S30 42% of the rms force isn't harmonic at 300 K, so that element's motion is rough from there. No separate long-range electric term is added to the phonons, so the splitting of longitudinal from transverse optical modes is missing at Γ and rough near it. The potential has no spins, and magnetic scattering is left out.

## Powder patterns and thermal motion of polymorph S30

DFT here is VASP in r²SCAN+rVV10.

The phonons here are calculated in the learned interatomic potential that was used for the structure search.

A powder pattern is how a laboratory would recognise the phase. The lines' places follow from the cell by Bragg's law, λ = 2d sin θ, and their strengths from the structure factor F = Σ f·exp(−2π² g·U·g)·exp(2πi g·r), summed over the atoms. Here g is the reciprocal vector of length 1/d, r an atom's place, U its tensor of mean square displacements, and f its scattering strength. For X-rays f starts at the atomic number and falls with sin θ/λ, and for neutrons it's a fixed length, which doesn't grow with the atomic number. Both come from standard tables for neutral, natural atoms. The wavelength is set to λ = 1.5406 Å (copper Kα₁) throughout.

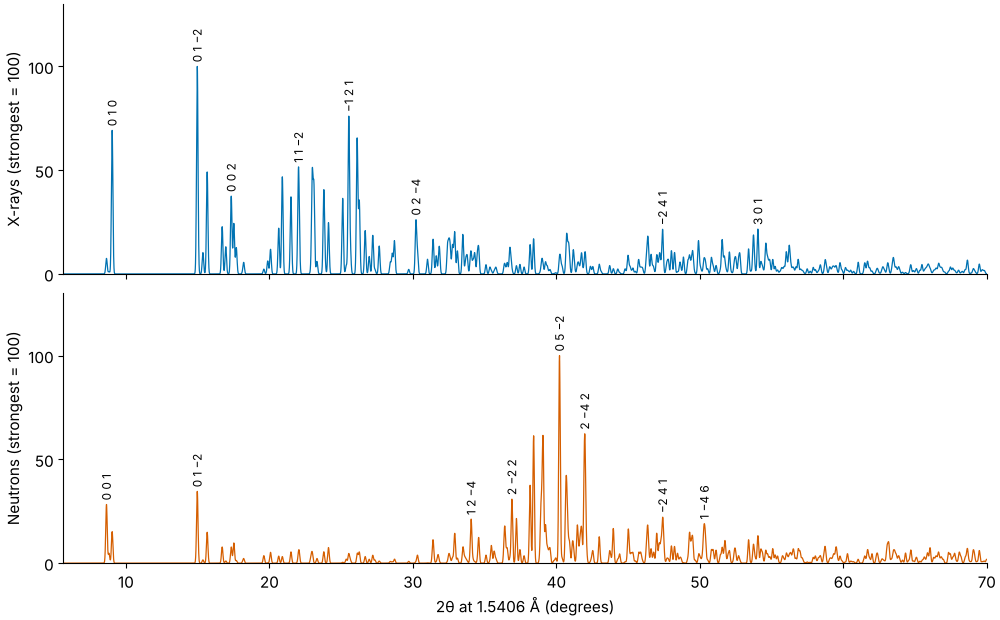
The calculated powder pattern of S30, for X-rays (top) and neutrons (bottom). Lines are given a full width of 0.12°, and some strong peaks are labelled, in the conventional cell of S30, by the reflection that adds the most at their top.

### Polymorph S30

DFT's static cell, in P1, has a = 5.459, b = 11.372 and c = 11.762 Å, with α = 118.4°, β = 93.1° and γ = 100.9°. The thermal strain comes from the learned potential's phonons in twelve strained cells. To first order it is the elastic compliance times Σ E·γ/V, where E is a mode's energy with its zero-point part, γ its Grüneisen tensor and V the volume. At 300 K that gives 0.26%, 1.28% and 0.68% along a, b and c. The cell then has a = 5.473, b = 11.517 and c = 11.841 Å, with α = 119.0°, β = 92.8° and γ = 100.9°, which is 1.8% larger in volume. The fractional coordinates are left as DFT's.

#### Thermal motion

An atom of mass m has U = Σ E·e·e*/(m·ω²), averaged over the mesh's wave vectors and summed over the branches, where E is a mode's energy with its zero-point part and e the atom's part of its eigenvector. These come from the learned potential's harmonic phonons, on a mesh of 10×6×6. A finite mesh misses a little of the longest waves' motion. At 300 K the distinct sites have the following, in Å², with B = 8π²U for the mean.

| Element and Wyckoff letter | x | y | z | Least U | Middle | Greatest | Mean U | B |
| --- | --- | --- | --- | --- | --- | --- | --- | --- |
| F a | 0.8862 | 0.4563 | 0.0717 | 0.0104 | 0.0156 | 0.0207 | 0.0156 | 1.23 |
| F a | 0.7525 | 0.2713 | 0.5540 | 0.0101 | 0.0141 | 0.0180 | 0.0140 | 1.11 |
| F a | 0.8799 | 0.0446 | 0.4886 | 0.0124 | 0.0188 | 0.0260 | 0.0191 | 1.51 |
| F a | 0.8894 | 0.1364 | 0.2950 | 0.0111 | 0.0162 | 0.0231 | 0.0168 | 1.33 |
| F a | 0.4807 | 0.5874 | 0.4111 | 0.0095 | 0.0191 | 0.0346 | 0.0211 | 1.66 |
| F a | 0.1583 | 0.6099 | 0.9951 | 0.0102 | 0.0159 | 0.0195 | 0.0152 | 1.20 |
| F a | 0.2267 | 0.0519 | 0.0667 | 0.0101 | 0.0189 | 0.0443 | 0.0244 | 1.93 |
| F a | 0.4483 | 0.7181 | 0.8659 | 0.0102 | 0.0168 | 0.0262 | 0.0177 | 1.40 |
| F a | 0.3189 | 0.9051 | 0.8132 | 0.0172 | 0.0278 | 0.0378 | 0.0276 | 2.18 |
| F a | 0.0044 | 0.7842 | 0.9186 | 0.0100 | 0.0229 | 0.0346 | 0.0225 | 1.78 |
| F a | 0.6874 | 0.9961 | 0.0054 | 0.0090 | 0.0183 | 0.0318 | 0.0197 | 1.56 |
| F a | 0.4264 | 0.8806 | 0.1155 | 0.0176 | 0.0261 | 0.0328 | 0.0255 | 2.01 |
| F a | 0.2212 | 0.2865 | 0.6377 | 0.0104 | 0.0166 | 0.0229 | 0.0166 | 1.31 |
| F a | 0.5124 | 0.8865 | 0.5397 | 0.0104 | 0.0203 | 0.0362 | 0.0223 | 1.76 |
| F a | 0.7626 | 0.6781 | 0.2418 | 0.0128 | 0.0230 | 0.0375 | 0.0245 | 1.93 |
| F a | 0.8997 | 0.5211 | 0.3366 | 0.0095 | 0.0204 | 0.0215 | 0.0171 | 1.35 |
| F a | 0.5745 | 0.5034 | 0.6879 | 0.0100 | 0.0183 | 0.0198 | 0.0160 | 1.26 |
| F a | 0.1269 | 0.3385 | 0.8761 | 0.0099 | 0.0152 | 0.0239 | 0.0163 | 1.29 |
| F a | 0.1780 | 0.0556 | 0.6789 | 0.0120 | 0.0338 | 0.0397 | 0.0285 | 2.25 |
| F a | 0.9842 | 0.8640 | 0.1826 | 0.0146 | 0.0266 | 0.0410 | 0.0274 | 2.17 |
| F a | 0.9642 | 0.6215 | 0.6023 | 0.0122 | 0.0216 | 0.0363 | 0.0234 | 1.84 |
| F a | 0.2345 | 0.3168 | 0.2610 | 0.0088 | 0.0150 | 0.0245 | 0.0161 | 1.27 |
| F a | 0.5175 | 0.2100 | 0.9440 | 0.0110 | 0.0241 | 0.0314 | 0.0222 | 1.75 |
| F a | 0.6794 | 0.2708 | 0.1918 | 0.0094 | 0.0172 | 0.0224 | 0.0164 | 1.29 |
| F a | 0.0912 | 0.3808 | 0.4929 | 0.0097 | 0.0138 | 0.0183 | 0.0139 | 1.10 |
| F a | 0.9772 | 0.2097 | 0.0056 | 0.0103 | 0.0164 | 0.0241 | 0.0169 | 1.33 |
| F a | 0.3016 | 0.1343 | 0.4040 | 0.0140 | 0.0236 | 0.0524 | 0.0300 | 2.37 |
| F a | 0.7557 | 0.1275 | 0.7440 | 0.0097 | 0.0201 | 0.0303 | 0.0200 | 1.58 |
| F a | 0.6834 | 0.6189 | 0.9993 | 0.0095 | 0.0173 | 0.0331 | 0.0200 | 1.58 |
| F a | 0.0372 | 0.5051 | 0.7431 | 0.0086 | 0.0160 | 0.0296 | 0.0181 | 1.43 |
| F a | 0.2459 | 0.7113 | 0.2412 | 0.0112 | 0.0236 | 0.0535 | 0.0295 | 2.33 |
| F a | 0.6430 | 0.3628 | 0.8359 | 0.0100 | 0.0150 | 0.0245 | 0.0165 | 1.30 |
| F a | 0.6094 | 0.3960 | 0.4366 | 0.0090 | 0.0172 | 0.0211 | 0.0157 | 1.24 |
| F a | 0.8257 | 0.8956 | 0.7322 | 0.0170 | 0.0389 | 0.0561 | 0.0373 | 2.95 |
| F a | 0.9329 | 0.8128 | 0.4895 | 0.0103 | 0.0222 | 0.0481 | 0.0269 | 2.12 |
| F a | 0.4414 | 0.4415 | 0.1467 | 0.0119 | 0.0213 | 0.0294 | 0.0209 | 1.65 |
| Ti a | 0.8314 | 0.4620 | 0.5924 | 0.0084 | 0.0099 | 0.0118 | 0.0100 | 0.79 |
| Ti a | 0.5539 | 0.4247 | 0.2779 | 0.0075 | 0.0089 | 0.0120 | 0.0095 | 0.75 |
| Ti a | 0.8063 | 0.2890 | 0.9231 | 0.0091 | 0.0096 | 0.0111 | 0.0099 | 0.78 |
| Ti a | 0.0399 | 0.1895 | 0.4689 | 0.0089 | 0.0121 | 0.0134 | 0.0115 | 0.91 |
| Ti a | 0.8577 | 0.9660 | 0.6298 | 0.0099 | 0.0118 | 0.0178 | 0.0132 | 1.04 |
| Ti a | 0.9704 | 0.6920 | 0.1366 | 0.0083 | 0.0114 | 0.0187 | 0.0128 | 1.01 |
| Co a | 0.9470 | 0.1611 | 0.1427 | 0.0084 | 0.0099 | 0.0120 | 0.0101 | 0.80 |
| Sb a | 0.3410 | 0.8863 | 0.9625 | 0.0083 | 0.0095 | 0.0181 | 0.0120 | 0.95 |
| Yb a | 0.3695 | 0.4905 | 0.8447 | 0.0079 | 0.0089 | 0.0102 | 0.0090 | 0.71 |
| Au a | 0.2116 | 0.7040 | 0.4493 | 0.0088 | 0.0099 | 0.0160 | 0.0116 | 0.91 |

| T (K) | Mean U of F | Mean U of Ti | Mean U of Co | Mean U of Sb | Mean U of Yb | Mean U of Au |
| --- | --- | --- | --- | --- | --- | --- |
| 0 | 0.0047 | 0.0019 | 0.0019 | 0.0014 | 0.0011 | 0.0013 |
| 100 | 0.0084 | 0.0042 | 0.0039 | 0.0042 | 0.0032 | 0.0040 |
| 200 | 0.0144 | 0.0076 | 0.0069 | 0.0081 | 0.0061 | 0.0078 |
| 300 | 0.0209 | 0.0111 | 0.0101 | 0.0120 | 0.0090 | 0.0116 |
| 400 | 0.0275 | 0.0147 | 0.0134 | 0.0159 | 0.0120 | 0.0154 |
| 600 | 0.0408 | 0.0219 | 0.0199 | 0.0238 | 0.0179 | 0.0230 |
| 900 | 0.0608 | 0.0327 | 0.0298 | 0.0357 | 0.0268 | 0.0345 |

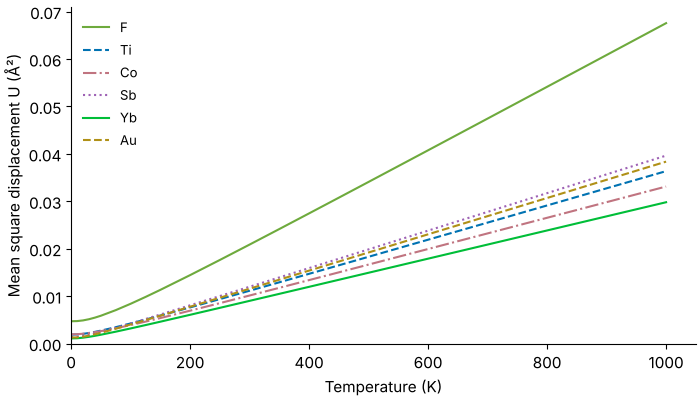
The harmonic mean square displacement along one direction in S30, averaged over directions and over each element's atoms. What remains at 0 K is zero-point motion.

#### The strongest X-ray line, worked through

For 0 1 −2, d = 5.9117 Å, so 2θ = 14.97° and sin θ/λ = 0.0846 per Å. Each element's sum is over its atoms in the calculated cell of 46, and holds their phases and thermal factors.

| Element | f (electrons) | Sum, real part | Imaginary part |
| --- | --- | --- | --- |
| F | 8.49 | 0.650 | −0.855 |
| Ti | 19.98 | −1.570 | 1.127 |
| Co | 25.30 | 0.706 | −0.699 |
| Sb | 48.18 | 0.961 | −0.238 |
| Yb | 66.87 | 0.314 | −0.944 |
| Au | 76.18 | 0.338 | −0.932 |

Adding f times each sum gives |F| = 170.7 electrons. The line's strength is |F|² times the number of equivalent reflections, 2, times the Lorentz and polarisation factor (1 + cos²2θ)/(sin²θ·cos θ) = 114.8. Neutrons have the same form without the factor 1 + cos²2θ.

#### Lines

From 2θ = 3.1° to 70°, 454 distinct reflections reach 1% of the strongest for X-rays or for neutrons. These are the 150 strongest. Reflections that overlap are listed apart.

| h k l | d (Å) | 2θ (°) | Equivalents | X-ray F (electrons) | X-ray strength (strongest = 100) | Neutron F (fm) | Neutron strength (strongest = 100) |
| --- | --- | --- | --- | --- | --- | --- | --- |
| 0 0 1 | 10.2195 | 8.65 | 2 | 26.8 | 7.5 | 20.0 | 48.7 |
| 0 1 −1 | 10.0169 | 8.82 | 2 | 10.5 | 1.1 | 8.3 | 8.1 |
| 0 1 0 | 9.7733 | 9.04 | 2 | 85.2 | 69.2 | 15.3 | 26.2 |
| 0 1 −2 | 5.9117 | 14.97 | 2 | 170.7 | 100.0 | 38.1 | 59.6 |
| 0 1 1 | 5.7617 | 15.37 | 2 | 56.3 | 10.3 | 8.3 | 2.7 |
| 0 2 −1 | 5.6527 | 15.66 | 2 | 125.3 | 49.1 | 26.1 | 25.7 |
| 1 0 0 | 5.3014 | 16.71 | 2 | 91.1 | 22.7 | 20.1 | 13.4 |
| 1 −1 0 | 5.2236 | 16.96 | 2 | 70.2 | 13.1 | 7.6 | 1.8 |
| 0 0 2 | 5.1097 | 17.34 | 2 | 121.3 | 37.4 | 20.9 | 13.4 |
| 1 0 −1 | 5.0576 | 17.52 | 2 | 98.7 | 24.3 | 23.6 | 16.8 |
| 0 2 −2 | 5.0085 | 17.69 | 2 | 71.9 | 12.6 | 8.6 | 2.2 |
| 1 0 1 | 4.4187 | 20.08 | 2 | 79.5 | 11.9 | 19.7 | 9.0 |
| 1 −2 1 | 4.2979 | 20.65 | 2 | 111.5 | 22.0 | 16.3 | 5.8 |
| 1 1 0 | 4.2467 | 20.90 | 2 | 164.5 | 46.8 | 16.0 | 5.5 |
| 1 −2 0 | 4.1290 | 21.50 | 2 | 150.9 | 37.1 | 21.5 | 9.3 |
| 1 1 −2 | 4.0333 | 22.02 | 2 | 164.3 | 41.9 | 15.5 | 4.7 |
| 1 0 −2 | 4.0239 | 22.07 | 2 | 97.6 | 14.7 | 20.3 | 8.0 |
| 1 −1 2 | 3.8658 | 22.99 | 2 | 182.7 | 47.4 | 21.4 | 8.2 |
| 0 2 −3 | 3.8466 | 23.10 | 2 | 170.4 | 40.8 | 3.4 | 0.2 |
| 0 2 1 | 3.7369 | 23.79 | 2 | 171.1 | 38.7 | 23.8 | 9.4 |
| 0 3 −1 | 3.6869 | 24.12 | 2 | 138.7 | 24.7 | 28.2 | 12.9 |
| 1 2 −1 | 3.5440 | 25.11 | 2 | 175.8 | 36.4 | 7.0 | 0.7 |
| 1 2 −2 | 3.4895 | 25.51 | 2 | 109.0 | 13.6 | 11.0 | 1.7 |
| −1 2 1 | 3.4852 | 25.54 | 2 | 235.9 | 63.3 | 20.8 | 6.3 |
| −1 1 2 | 3.4714 | 25.64 | 2 | 99.6 | 11.2 | 13.0 | 2.4 |
| 1 0 2 | 3.4099 | 26.11 | 2 | 227.3 | 56.1 | 14.4 | 2.9 |
| 0 0 3 | 3.4065 | 26.14 | 2 | 96.7 | 10.1 | 19.9 | 5.5 |
| 1 −3 1 | 3.3902 | 26.27 | 2 | 179.3 | 34.5 | 25.7 | 9.1 |
| 0 3 −3 | 3.3390 | 26.68 | 2 | 141.9 | 20.9 | 20.3 | 5.5 |
| 1 −3 2 | 3.3049 | 26.96 | 2 | 91.1 | 8.4 | 15.7 | 3.2 |
| 1 1 −3 | 3.2755 | 27.20 | 2 | 136.6 | 18.6 | 22.5 | 6.5 |
| 1 2 0 | 3.2231 | 27.65 | 2 | 118.3 | 13.4 | 11.7 | 1.7 |
| 1 −2 3 | 3.1228 | 28.56 | 2 | 103.7 | 9.7 | 9.5 | 1.1 |
| 1 0 −3 | 3.1072 | 28.71 | 2 | 120.7 | 12.9 | 12.2 | 1.7 |
| 0 2 −4 | 2.9559 | 30.21 | 2 | 177.3 | 25.0 | 9.4 | 0.9 |
| 1 −3 3 | 2.9455 | 30.32 | 2 | 111.1 | 9.8 | 25.0 | 6.6 |
| 0 2 2 | 2.8809 | 31.02 | 2 | 96.9 | 7.1 | 4.7 | 0.2 |
| 0 1 −4 | 2.8472 | 31.39 | 2 | 128.8 | 12.2 | 39.7 | 15.5 |
| −1 2 2 | 2.8268 | 31.63 | 2 | 107.4 | 8.3 | 7.6 | 0.6 |
| 0 1 3 | 2.8074 | 31.85 | 2 | 122.9 | 10.7 | 6.3 | 0.4 |
| 1 3 −1 | 2.7599 | 32.41 | 2 | 135.8 | 12.6 | 10.7 | 1.1 |
| 1 2 1 | 2.7519 | 32.51 | 2 | 136.2 | 12.6 | 27.8 | 7.1 |
| 0 4 −3 | 2.7447 | 32.60 | 2 | 131.1 | 11.6 | 19.0 | 3.3 |
| 0 3 1 | 2.7315 | 32.76 | 2 | 127.7 | 10.9 | 21.4 | 4.1 |
| 1 −4 2 | 2.7188 | 32.92 | 2 | 74.0 | 3.6 | 36.3 | 11.9 |
| 1 3 −3 | 2.7187 | 32.92 | 2 | 124.2 | 10.2 | 25.2 | 5.7 |
| 0 4 −1 | 2.7040 | 33.10 | 2 | 130.3 | 11.1 | 21.6 | 4.1 |
| 2 0 −1 | 2.6748 | 33.48 | 2 | 158.7 | 16.1 | 16.5 | 2.4 |
| 1 0 3 | 2.6732 | 33.50 | 2 | 70.1 | 3.1 | 35.5 | 11.0 |
| 2 0 0 | 2.6507 | 33.79 | 2 | 113.0 | 8.0 | 13.3 | 1.5 |
| 1 2 −4 | 2.6298 | 34.06 | 2 | 111.0 | 7.6 | 63.9 | 34.4 |
| 2 −2 0 | 2.6118 | 34.31 | 2 | 127.7 | 9.9 | 12.0 | 1.2 |
| 2 −2 1 | 2.5982 | 34.49 | 2 | 117.8 | 8.3 | 12.9 | 1.4 |
| 1 −4 3 | 2.5914 | 34.58 | 2 | 139.6 | 11.6 | 50.7 | 21.1 |
| 2 0 −2 | 2.5288 | 35.47 | 2 | 49.7 | 1.4 | 43.1 | 14.6 |
| 1 0 −4 | 2.4653 | 36.41 | 2 | 75.6 | 3.0 | 54.2 | 21.9 |
| 1 3 −4 | 2.4542 | 36.58 | 2 | 92.1 | 4.5 | 34.9 | 9.0 |
| 0 4 0 | 2.4433 | 36.75 | 2 | 146.5 | 11.2 | 21.5 | 3.4 |
| 2 −2 2 | 2.4338 | 36.90 | 2 | 54.0 | 1.5 | 84.8 | 52.3 |
| 2 1 0 | 2.4141 | 37.22 | 2 | 35.1 | 0.6 | 48.6 | 16.9 |
| 2 −3 1 | 2.4140 | 37.22 | 2 | 81.6 | 3.4 | 53.1 | 20.2 |
| 1 −1 4 | 2.3988 | 37.46 | 2 | 96.0 | 4.6 | 39.9 | 11.3 |
| 2 −3 0 | 2.3561 | 38.17 | 2 | 158.3 | 12.0 | 92.8 | 59.0 |
| 0 2 −5 | 2.3539 | 38.20 | 2 | 74.9 | 2.7 | 32.6 | 7.2 |
| 0 3 −5 | 2.3413 | 38.42 | 2 | 175.8 | 14.6 | 121.6 | 100.0 |
| 1 2 2 | 2.3125 | 38.91 | 2 | 21.4 | 0.2 | 46.4 | 14.2 |
| −1 2 3 | 2.3118 | 38.93 | 2 | 54.8 | 1.4 | 59.5 | 23.4 |
| 1 4 −3 | 2.3079 | 39.00 | 2 | 111.7 | 5.7 | 64.1 | 27.1 |
| −1 3 2 | 2.3048 | 39.05 | 2 | 44.7 | 0.9 | 47.1 | 14.6 |
| 0 2 3 | 2.3031 | 39.08 | 2 | 73.7 | 2.5 | 113.1 | 83.9 |
| 1 1 3 | 2.2939 | 39.24 | 2 | 112.1 | 5.7 | 68.8 | 30.8 |
| 2 1 −3 | 2.2871 | 39.36 | 2 | 89.6 | 3.6 | 42.8 | 11.9 |
| 2 0 −3 | 2.2814 | 39.47 | 2 | 40.6 | 0.7 | 34.2 | 7.5 |
| 0 3 2 | 2.2763 | 39.56 | 2 | 67.1 | 2.0 | 41.5 | 11.0 |
| 2 2 −1 | 2.2411 | 40.21 | 2 | 85.9 | 3.1 | 103.7 | 67.0 |
| 0 5 −2 | 2.2403 | 40.22 | 2 | 67.1 | 1.9 | 126.5 | 99.7 |
| 0 1 −5 | 2.2391 | 40.24 | 2 | 77.5 | 2.6 | 36.3 | 8.2 |
| 2 1 1 | 2.2175 | 40.65 | 2 | 48.8 | 1.0 | 79.5 | 38.6 |
| 1 3 1 | 2.2147 | 40.71 | 2 | 141.6 | 8.3 | 51.1 | 15.9 |
| 1 4 −1 | 2.2146 | 40.71 | 2 | 99.8 | 4.1 | 59.2 | 21.4 |
| 1 2 −5 | 2.2111 | 40.78 | 2 | 104.8 | 4.5 | 62.0 | 23.4 |
| 0 4 −5 | 2.2069 | 40.86 | 2 | 151.6 | 9.5 | 33.8 | 6.9 |
| −1 1 4 | 2.2037 | 40.92 | 2 | 106.6 | 4.7 | 48.2 | 14.0 |
| −2 3 1 | 2.1935 | 41.12 | 2 | 31.6 | 0.4 | 48.2 | 13.9 |
| 1 4 −4 | 2.1905 | 41.18 | 2 | 153.4 | 9.5 | 25.8 | 4.0 |
| 2 2 −3 | 2.1763 | 41.46 | 2 | 94.1 | 3.5 | 70.8 | 29.6 |
| 2 −3 3 | 2.1720 | 41.54 | 2 | 106.9 | 4.5 | 36.8 | 8.0 |
| 1 0 4 | 2.1666 | 41.65 | 2 | 69.7 | 1.9 | 51.2 | 15.3 |
| −2 1 3 | 2.1615 | 41.75 | 2 | 97.5 | 3.7 | 61.8 | 22.2 |
| 1 3 −5 | 2.1521 | 41.95 | 2 | 26.2 | 0.3 | 79.3 | 36.4 |
| 2 −4 1 | 2.1516 | 41.96 | 2 | 49.9 | 1.0 | 70.2 | 28.5 |
| 2 −4 2 | 2.1489 | 42.01 | 2 | 157.6 | 9.6 | 102.0 | 60.0 |
| 0 4 1 | 2.1447 | 42.10 | 2 | 26.7 | 0.3 | 40.0 | 9.2 |
| 2 2 0 | 2.1233 | 42.54 | 2 | 95.8 | 3.5 | 41.5 | 9.7 |
| 1 −5 4 | 2.1026 | 42.98 | 2 | 64.5 | 1.5 | 37.5 | 7.8 |
| 2 −1 3 | 2.1021 | 42.99 | 2 | 92.6 | 3.1 | 50.7 | 14.3 |
| 1 −4 5 | 2.0690 | 43.72 | 2 | 106.7 | 4.0 | 43.0 | 9.9 |
| 2 1 −4 | 2.0585 | 43.95 | 2 | 12.6 | 0.1 | 37.9 | 7.7 |
| 2 −4 3 | 2.0575 | 43.97 | 2 | 84.1 | 2.5 | 63.8 | 21.7 |
| 1 4 0 | 2.0383 | 44.41 | 2 | 43.6 | 0.6 | 38.0 | 7.5 |
| 2 0 −4 | 2.0120 | 45.02 | 2 | 113.3 | 4.2 | 69.1 | 24.4 |
| 0 5 −5 | 2.0034 | 45.23 | 2 | 54.4 | 1.0 | 37.3 | 7.0 |
| 1 −5 0 | 1.9988 | 45.34 | 2 | 91.9 | 2.8 | 40.3 | 8.2 |
| −2 3 2 | 1.9816 | 45.75 | 2 | 108.7 | 3.8 | 40.2 | 8.0 |
| 1 −1 5 | 1.9766 | 45.87 | 2 | 92.1 | 2.7 | 40.8 | 8.2 |
| 1 2 3 | 1.9571 | 46.36 | 2 | 160.2 | 8.0 | 36.4 | 6.4 |
| 1 5 −3 | 1.9569 | 46.36 | 2 | 117.9 | 4.3 | 54.0 | 14.2 |
| 0 5 0 | 1.9547 | 46.42 | 2 | 161.5 | 8.1 | 44.3 | 9.5 |
| 2 2 1 | 1.9475 | 46.60 | 2 | 173.4 | 9.2 | 49.7 | 11.9 |
| 0 2 −6 | 1.9402 | 46.78 | 2 | 88.1 | 2.4 | 42.7 | 8.7 |
| 2 −2 4 | 1.9329 | 46.97 | 2 | 96.0 | 2.8 | 49.0 | 11.4 |
| 1 −5 5 | 1.9315 | 47.01 | 2 | 134.5 | 5.4 | 55.8 | 14.7 |
| 1 5 −2 | 1.9255 | 47.16 | 2 | 131.9 | 5.2 | 54.7 | 14.1 |
| 0 3 3 | 1.9206 | 47.29 | 2 | 68.2 | 1.4 | 56.0 | 14.7 |
| −2 4 1 | 1.9160 | 47.41 | 2 | 226.2 | 15.1 | 73.6 | 25.3 |
| 1 1 4 | 1.9132 | 47.49 | 2 | 31.9 | 0.3 | 50.6 | 11.9 |
| −2 1 4 | 1.8932 | 48.02 | 2 | 186.3 | 9.9 | 55.9 | 14.3 |
| 2 −5 1 | 1.8853 | 48.23 | 2 | 163.7 | 7.6 | 50.4 | 11.5 |
| 1 2 −6 | 1.8776 | 48.44 | 2 | 61.7 | 1.1 | 42.4 | 8.1 |
| 0 6 −4 | 1.8627 | 48.86 | 2 | 171.9 | 8.1 | 9.6 | 0.4 |
| 2 3 0 | 1.8476 | 49.28 | 2 | 177.3 | 8.5 | 74.8 | 24.5 |
| 0 6 −2 | 1.8435 | 49.40 | 2 | 130.1 | 4.5 | 54.5 | 13.0 |
| 2 −1 4 | 1.8400 | 49.50 | 2 | 184.3 | 9.1 | 65.8 | 18.8 |
| 2 2 −5 | 1.8264 | 49.89 | 2 | 187.1 | 9.2 | 11.3 | 0.5 |
| −1 5 1 | 1.8131 | 50.28 | 2 | 142.5 | 5.2 | 48.6 | 10.0 |
| 1 −4 6 | 1.8117 | 50.33 | 2 | 53.9 | 0.7 | 49.5 | 10.4 |
| 1 0 5 | 1.8099 | 50.38 | 2 | 129.0 | 4.3 | 56.8 | 13.6 |
| 3 0 −1 | 1.7914 | 50.94 | 2 | 97.7 | 2.4 | 41.4 | 7.1 |
| 1 −2 6 | 1.7711 | 51.56 | 2 | 228.5 | 12.7 | 54.6 | 12.1 |
| 2 0 −5 | 1.7648 | 51.76 | 2 | 49.1 | 0.6 | 56.3 | 12.8 |
| 2 −4 5 | 1.7328 | 52.79 | 2 | 195.8 | 8.8 | 22.6 | 2.0 |
| 3 1 −1 | 1.7145 | 53.40 | 2 | 208.7 | 9.8 | 63.8 | 15.6 |
| −3 2 2 | 1.6953 | 54.05 | 2 | 185.0 | 7.5 | 45.0 | 7.6 |
| 3 0 1 | 1.6952 | 54.05 | 2 | 200.7 | 8.8 | 52.3 | 10.3 |
| 1 5 −6 | 1.6896 | 54.25 | 2 | 160.5 | 5.6 | 53.5 | 10.7 |
| −1 4 3 | 1.6797 | 54.59 | 2 | 214.5 | 9.8 | 46.6 | 8.0 |
| 3 1 −3 | 1.6660 | 55.08 | 2 | 182.3 | 7.0 | 57.3 | 12.0 |
| 1 4 2 | 1.6401 | 56.02 | 2 | 226.5 | 10.3 | 46.0 | 7.5 |
| 1 −6 6 | 1.6345 | 56.24 | 2 | 201.7 | 8.1 | 38.9 | 5.3 |
| 1 2 −7 | 1.6181 | 56.85 | 2 | 188.0 | 6.9 | 49.8 | 8.6 |
| 2 4 −6 | 1.5521 | 59.51 | 2 | 103.7 | 1.9 | 47.6 | 7.3 |
| 2 −7 4 | 1.5021 | 61.70 | 2 | 123.6 | 2.5 | 50.6 | 7.8 |
| 1 0 −7 | 1.4707 | 63.17 | 2 | 79.2 | 1.0 | 69.1 | 14.1 |
| 2 5 −6 | 1.4623 | 63.58 | 2 | 117.5 | 2.1 | 51.6 | 7.8 |
| 1 −1 7 | 1.4468 | 64.34 | 2 | 68.0 | 0.7 | 54.0 | 8.4 |
| 2 5 0 | 1.4170 | 65.86 | 2 | 138.7 | 2.7 | 52.1 | 7.6 |
| 1 −7 7 | 1.4134 | 66.05 | 2 | 77.3 | 0.8 | 56.7 | 8.9 |
| 2 −7 6 | 1.3896 | 67.33 | 2 | 94.2 | 1.2 | 56.0 | 8.5 |
| 2 −7 0 | 1.3818 | 67.76 | 2 | 109.9 | 1.6 | 53.2 | 7.6 |
| 4 −2 0 | 1.3659 | 68.66 | 2 | 201.7 | 5.2 | 57.7 | 8.8 |

### Limits

As a test, six supercells were drawn from the harmonic phonons' own distribution of displacements, with zero-point motion. This is the rms force that the harmonic constants miss in them, as a share of the whole, at the first of 100, 300 and 600 K where it passes 40%. The test's supercell is smaller than the phonons', and has harmonic constants of its own. A large share need not shift an element's mean frequency much.

| T (K) | All atoms of S30 | F | Ti | Co | Sb | Yb | Au |
| --- | --- | --- | --- | --- | --- | --- | --- |
| 300 | 29% | 30% | 29% | 42% | 23% | 32% | 37% |
| 600 | 43% | 45% | 39% | 40% | 34% | 54% | 51% |

Texture, absorption, anomalous scattering and diffuse scattering are left out. The neutron pattern is the nuclei's alone, with no magnetic lines. In S30 43% of the rms force at 600 K isn't harmonic, so its values at that temperature and above are rough. For Co in S30 42% of the rms force isn't harmonic at 300 K, so that element's motion is rough from there. No separate long-range electric term is added to the phonons, so the splitting of longitudinal from transverse optical modes is missing at Γ and rough near it. Fluorescence from Co would raise the background at this wavelength (copper Kα₁).

DFT did not finish relaxing S30, so its peaks' angles, and their shifts in the learned potential's cell, are for a cell that isn't at DFT's minimum.

## Local structure and the atoms' vibrations of polymorph S30

The phonons here are calculated in the learned interatomic potential that was used for the structure search.

Total scattering and X-ray absorption fine structure see distances between atoms, blurred by vibration. Neighbours tend to move together, so the blur is less than their separate motions would give. For two atoms joined by the unit vector d, the mean square relative displacement is σ² = d·U₁·d + d·U₂·d − 2⟨(d·u₁)(d·u₂)⟩, where U is an atom's own mean square displacement and the last term is summed over all the phonons with their phases.

### Polymorph S30

The phonons are the learned potential's, from a supercell of 3450 atoms and a mesh of 10×6×6 wave vectors. Distances are those of its static structure, with no thermal expansion.

#### Near contacts

Each row is a set of contacts that symmetry makes equal, in the first shell of its two elements. Two elements are listed if their shortest distance is within 1.25 times the larger of their nearest-neighbour distances. A shell ends at the widest gap in their distances that begins within 1.35 times the shortest. σ² is in Å². The last column is the share of the two atoms' separate motion at 300 K that their moving together removes.

| Pair | Length (Å) | In the primitive cell | σ² at 20 K | σ² at 100 K | σ² at 200 K | σ² at 300 K | σ² at 450 K | σ² at 600 K | Correlation |
| --- | --- | --- | --- | --- | --- | --- | --- | --- | --- |
| Ti–F | 1.723 | 1 | 0.0016 | 0.0016 | 0.0016 | 0.0017 | 0.0019 | 0.0022 | 93% |
| Ti–F | 1.728 | 1 | 0.0016 | 0.0016 | 0.0016 | 0.0017 | 0.0019 | 0.0022 | 94% |
| Ti–F | 1.729 | 1 | 0.0016 | 0.0016 | 0.0016 | 0.0017 | 0.0019 | 0.0023 | 95% |
| Ti–F | 1.741 | 1 | 0.0017 | 0.0017 | 0.0017 | 0.0018 | 0.0020 | 0.0024 | 92% |
| Ti–F | 1.743 | 1 | 0.0017 | 0.0017 | 0.0017 | 0.0018 | 0.0021 | 0.0024 | 95% |
| Ti–F | 1.746 | 1 | 0.0017 | 0.0017 | 0.0017 | 0.0018 | 0.0020 | 0.0024 | 93% |
| Ti–F | 1.756 | 1 | 0.0017 | 0.0017 | 0.0018 | 0.0019 | 0.0022 | 0.0025 | 93% |
| Ti–F | 1.756 | 1 | 0.0017 | 0.0017 | 0.0018 | 0.0019 | 0.0022 | 0.0026 | 92% |
| Ti–F | 1.794 | 1 | 0.0019 | 0.0019 | 0.0019 | 0.0021 | 0.0025 | 0.0030 | 91% |
| Ti–F | 1.831 | 1 | 0.0021 | 0.0021 | 0.0022 | 0.0024 | 0.0030 | 0.0036 | 88% |
| Ti–F | 1.834 | 1 | 0.0022 | 0.0022 | 0.0024 | 0.0027 | 0.0033 | 0.0041 | 87% |
| Ti–F | 1.834 | 1 | 0.0020 | 0.0021 | 0.0022 | 0.0024 | 0.0029 | 0.0036 | 86% |
| Ti–F | 1.841 | 1 | 0.0021 | 0.0021 | 0.0022 | 0.0025 | 0.0030 | 0.0037 | 87% |
| Ti–F | 1.842 | 1 | 0.0022 | 0.0022 | 0.0024 | 0.0027 | 0.0033 | 0.0041 | 89% |
| Ti–F | 1.858 | 1 | 0.0023 | 0.0024 | 0.0026 | 0.0030 | 0.0037 | 0.0046 | 85% |
| Ti–F | 1.864 | 1 | 0.0023 | 0.0024 | 0.0026 | 0.0030 | 0.0037 | 0.0046 | 86% |
| Ti–F | 1.864 | 1 | 0.0023 | 0.0023 | 0.0025 | 0.0028 | 0.0035 | 0.0043 | 87% |
| Ti–F | 1.870 | 1 | 0.0024 | 0.0025 | 0.0027 | 0.0031 | 0.0039 | 0.0048 | 82% |
| Ti–F | 1.870 | 1 | 0.0023 | 0.0023 | 0.0025 | 0.0028 | 0.0035 | 0.0043 | 85% |
| Ti–F | 1.872 | 1 | 0.0023 | 0.0023 | 0.0024 | 0.0028 | 0.0035 | 0.0043 | 84% |
| Ti–F | 1.878 | 1 | 0.0023 | 0.0023 | 0.0025 | 0.0028 | 0.0036 | 0.0044 | 88% |
| Ti–F | 1.898 | 1 | 0.0025 | 0.0025 | 0.0027 | 0.0032 | 0.0041 | 0.0050 | 85% |
| Ti–F | 1.904 | 1 | 0.0025 | 0.0025 | 0.0027 | 0.0032 | 0.0041 | 0.0050 | 84% |
| Ti–F | 1.908 | 1 | 0.0024 | 0.0025 | 0.0027 | 0.0031 | 0.0040 | 0.0050 | 85% |
| Ti–F | 1.921 | 1 | 0.0025 | 0.0026 | 0.0028 | 0.0033 | 0.0042 | 0.0052 | 87% |
| Ti–F | 1.930 | 1 | 0.0024 | 0.0025 | 0.0027 | 0.0032 | 0.0040 | 0.0050 | 84% |
| Ti–F | 1.931 | 1 | 0.0025 | 0.0026 | 0.0028 | 0.0033 | 0.0042 | 0.0052 | 84% |
| Ti–F | 1.934 | 1 | 0.0027 | 0.0028 | 0.0031 | 0.0038 | 0.0049 | 0.0062 | 84% |
| Ti–F | 1.951 | 1 | 0.0029 | 0.0030 | 0.0035 | 0.0043 | 0.0057 | 0.0072 | 80% |
| Ti–F | 1.953 | 1 | 0.0026 | 0.0027 | 0.0030 | 0.0036 | 0.0047 | 0.0059 | 83% |
| Ti–F | 1.968 | 1 | 0.0028 | 0.0029 | 0.0033 | 0.0040 | 0.0053 | 0.0068 | 80% |
| Ti–F | 2.017 | 1 | 0.0034 | 0.0037 | 0.0046 | 0.0058 | 0.0080 | 0.0103 | 77% |
| Ti–F | 2.033 | 1 | 0.0033 | 0.0035 | 0.0042 | 0.0053 | 0.0072 | 0.0092 | 80% |
| Ti–F | 2.034 | 1 | 0.0030 | 0.0032 | 0.0038 | 0.0048 | 0.0064 | 0.0082 | 79% |
| Ti–F | 2.176 | 1 | 0.0044 | 0.0052 | 0.0074 | 0.0101 | 0.0144 | 0.0189 | 69% |
| Ti–F | 2.227 | 1 | 0.0048 | 0.0062 | 0.0093 | 0.0129 | 0.0186 | 0.0244 | 56% |
| Co–F | 1.994 | 1 | 0.0030 | 0.0031 | 0.0038 | 0.0048 | 0.0065 | 0.0083 | 74% |
| Co–F | 2.014 | 1 | 0.0030 | 0.0032 | 0.0040 | 0.0051 | 0.0069 | 0.0089 | 74% |
| Co–F | 2.035 | 1 | 0.0032 | 0.0035 | 0.0044 | 0.0057 | 0.0078 | 0.0100 | 71% |
| Co–F | 2.082 | 1 | 0.0039 | 0.0043 | 0.0058 | 0.0077 | 0.0108 | 0.0140 | 67% |
| Co–F | 2.085 | 1 | 0.0034 | 0.0039 | 0.0053 | 0.0069 | 0.0097 | 0.0126 | 67% |
| Co–F | 2.137 | 1 | 0.0048 | 0.0057 | 0.0084 | 0.0116 | 0.0167 | 0.0219 | 54% |
| Sb–F | 1.847 | 1 | 0.0015 | 0.0015 | 0.0015 | 0.0016 | 0.0019 | 0.0022 | 95% |
| Sb–F | 1.849 | 1 | 0.0015 | 0.0015 | 0.0015 | 0.0016 | 0.0019 | 0.0022 | 96% |
| Sb–F | 1.852 | 1 | 0.0015 | 0.0015 | 0.0015 | 0.0016 | 0.0019 | 0.0022 | 91% |
| Sb–F | 1.906 | 1 | 0.0017 | 0.0018 | 0.0018 | 0.0020 | 0.0025 | 0.0030 | 90% |
| Sb–F | 1.925 | 1 | 0.0018 | 0.0018 | 0.0019 | 0.0021 | 0.0026 | 0.0032 | 89% |
| Sb–F | 1.926 | 1 | 0.0018 | 0.0018 | 0.0019 | 0.0021 | 0.0026 | 0.0032 | 89% |
| Yb–F | 2.121 | 1 | 0.0023 | 0.0024 | 0.0029 | 0.0036 | 0.0048 | 0.0061 | 80% |
| Yb–F | 2.149 | 1 | 0.0025 | 0.0026 | 0.0032 | 0.0040 | 0.0055 | 0.0070 | 80% |
| Yb–F | 2.188 | 1 | 0.0025 | 0.0027 | 0.0034 | 0.0044 | 0.0060 | 0.0077 | 76% |
| Yb–F | 2.192 | 1 | 0.0027 | 0.0030 | 0.0040 | 0.0051 | 0.0071 | 0.0092 | 74% |
| Yb–F | 2.232 | 1 | 0.0030 | 0.0033 | 0.0044 | 0.0058 | 0.0082 | 0.0106 | 70% |
| Yb–F | 2.267 | 1 | 0.0030 | 0.0034 | 0.0046 | 0.0061 | 0.0086 | 0.0111 | 70% |
| Yb–F | 2.359 | 1 | 0.0038 | 0.0051 | 0.0080 | 0.0112 | 0.0162 | 0.0213 | 46% |
| Yb–F | 2.427 | 1 | 0.0041 | 0.0057 | 0.0090 | 0.0127 | 0.0185 | 0.0243 | 45% |
| Au–F | 2.060 | 1 | 0.0022 | 0.0024 | 0.0028 | 0.0035 | 0.0047 | 0.0059 | 84% |
| Au–F | 2.073 | 1 | 0.0023 | 0.0025 | 0.0030 | 0.0037 | 0.0050 | 0.0064 | 83% |
| Au–F | 2.132 | 1 | 0.0027 | 0.0029 | 0.0036 | 0.0046 | 0.0064 | 0.0082 | 77% |
| Au–F | 2.216 | 1 | 0.0031 | 0.0039 | 0.0056 | 0.0077 | 0.0109 | 0.0143 | 60% |
| Au–F | 2.492 | 1 | 0.0041 | 0.0052 | 0.0080 | 0.0111 | 0.0160 | 0.0211 | 68% |
| Au–F | 2.757 | 1 | 0.0052 | 0.0085 | 0.0145 | 0.0209 | 0.0307 | 0.0406 | 33% |

Where a shell is narrow, a measurement sees its thermal σ² and the static variance of its lengths added together. By kind, and split at any gap of over 0.2 Å, these are:

| Pair | Contacts in the primitive cell | Mean length (Å) | Static variance (Å²) | Thermal σ² at 20 K (Å²) | At 300 K | Range of lengths (Å) | Range of σ² at 300 K |
| --- | --- | --- | --- | --- | --- | --- | --- |
| Ti–F | 36 | 1.882 | 0.0133 | 0.0024 | 0.0034 | 1.723 to 2.227 | 0.0017 to 0.0129 |
| Co–F | 6 | 2.058 | 0.0024 | 0.0035 | 0.0070 | 1.994 to 2.137 | 0.0048 to 0.0116 |
| Sb–F | 6 | 1.884 | 0.0013 | 0.0016 | 0.0019 | 1.847 to 1.926 | 0.0016 to 0.0021 |
| Yb–F | 8 | 2.242 | 0.0097 | 0.0030 | 0.0066 | 2.121 to 2.427 | 0.0036 to 0.0127 |
| Au–F from 2.06 Å | 4 | 2.120 | 0.0038 | 0.0026 | 0.0049 | 2.060 to 2.216 | 0.0035 to 0.0077 |
| Au–F from 2.49 Å | 1 | 2.492 | 0.0000 | 0.0041 | 0.0111 | 2.492 to 2.492 | 0.0111 to 0.0111 |
| Au–F from 2.76 Å | 1 | 2.757 | 0.0000 | 0.0052 | 0.0209 | 2.757 to 2.757 | 0.0209 to 0.0209 |

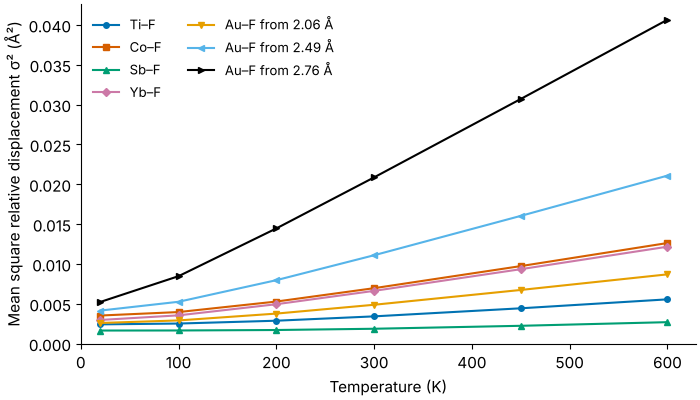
The mean σ² of each kind of near contact in S30. A stiff bond has a small value that rises slowly.

#### Pair distribution

Every pair within 13.5 Å adds a Gaussian of variance σ² at its distance. With ρᵢⱼ(r) the pairs of two elements per Å and per atom, each counted from both of its atoms, ρ the atoms per Å³ and w an element's weight, G(r) = Σ wᵢ·wⱼ·ρᵢⱼ(r)/(⟨w⟩²·r) − 4πr·ρ. Here ρ = 1/13.684. For X-rays w is taken as the atomic number, and for neutrons it is the natural element's scattering length in pymatgen's table. That length is negative for Ti, whose pairs with the other elements give negative peaks. At 300 K, in 1/Å²:

| r (Å) | X-rays | neutrons |
| --- | --- | --- |
| 1.20 | −1.10 | −1.10 |
| 1.30 | −1.19 | −1.19 |
| 1.40 | −1.29 | −1.29 |
| 1.50 | −1.38 | −1.38 |
| 1.60 | −1.46 | −1.48 |
| 1.70 | −0.39 | −2.76 |
| 1.80 | 1.24 | −3.30 |
| 1.90 | 2.73 | −2.99 |
| 2.00 | 0.69 | −1.87 |
| 2.10 | 1.15 | 0.06 |
| 2.20 | 0.51 | 0.23 |
| 2.30 | −0.78 | −0.67 |
| 2.40 | −1.19 | −0.14 |
| 2.50 | −0.70 | 2.76 |
| 2.60 | −0.18 | 5.84 |
| 2.70 | −0.40 | 5.51 |
| 2.80 | −1.07 | 3.15 |
| 2.90 | −1.59 | 1.43 |
| 3.00 | −1.87 | 0.55 |
| 3.10 | −1.94 | −0.01 |
| 3.20 | −1.85 | −0.50 |
| 3.30 | −1.97 | −1.06 |
| 3.40 | −1.94 | −1.55 |
| 3.50 | −1.75 | −1.89 |
| 3.60 | −0.76 | −1.59 |
| 3.70 | 1.45 | −0.73 |
| 3.80 | 2.66 | −0.90 |
| 3.90 | 3.51 | −1.42 |
| 4.00 | 3.52 | −1.17 |
| 4.10 | 2.09 | −0.86 |
| 4.20 | 0.37 | −0.87 |
| 4.30 | −0.44 | −0.90 |
| 4.40 | −0.46 | −0.77 |
| 4.50 | −0.25 | −0.39 |
| 4.60 | −0.13 | 0.21 |
| 4.70 | −0.29 | 0.69 |
| 4.80 | −0.63 | 0.89 |
| 4.90 | −0.88 | 1.03 |
| 5.00 | −1.00 | 1.20 |
| 5.10 | −0.94 | 1.29 |
| 5.20 | −0.59 | 1.30 |
| 5.30 | 0.18 | 1.37 |
| 5.40 | 1.38 | 1.53 |
| 5.50 | 1.84 | 1.37 |
| 5.60 | 1.19 | 0.79 |
| 5.70 | 0.73 | 0.13 |
| 5.80 | 0.48 | −0.72 |
| 5.90 | 0.06 | −1.49 |
| 6.00 | −0.43 | −1.77 |
| 6.10 | −0.77 | −1.54 |
| 6.20 | −0.82 | −1.15 |
| 6.30 | −0.56 | −0.94 |
| 6.40 | −0.20 | −0.78 |
| 6.50 | −0.10 | −0.51 |
| 6.60 | −0.38 | −0.30 |
| 6.70 | −0.82 | −0.31 |
| 6.80 | −1.20 | −0.39 |
| 6.90 | −1.23 | −0.30 |
| 7.00 | −0.88 | 0.07 |
| 7.10 | −0.43 | 0.58 |
| 7.20 | −0.09 | 0.99 |
| 7.30 | 0.22 | 1.22 |
| 7.40 | 0.79 | 1.30 |
| 7.50 | 1.49 | 1.36 |
| 7.60 | 1.83 | 1.41 |
| 7.70 | 1.54 | 1.24 |
| 7.80 | 0.58 | 0.73 |
| 7.90 | −0.35 | 0.07 |
| 8.00 | −0.74 | −0.38 |

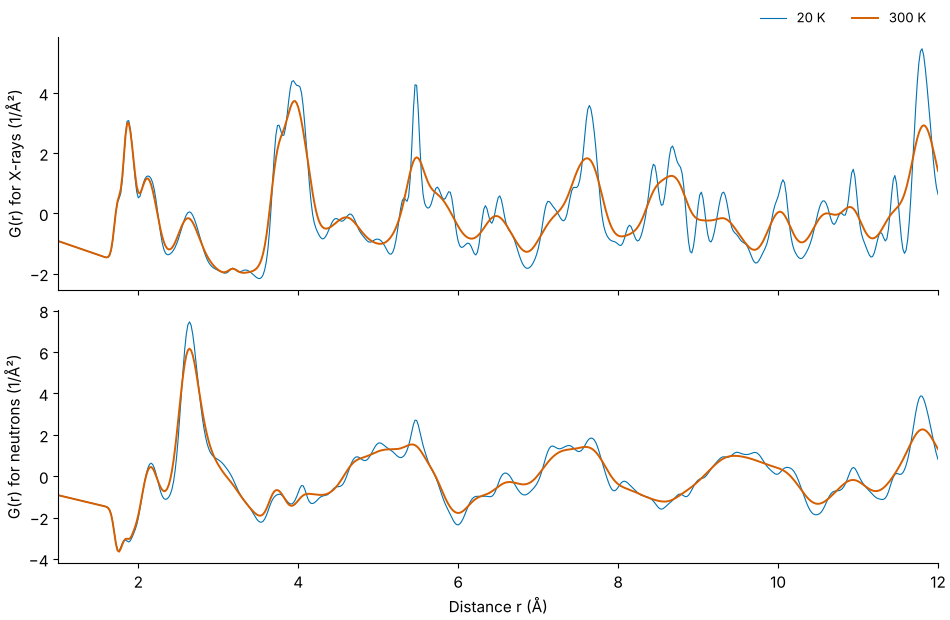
The reduced pair distribution function of S30 at 20 and 300 K, weighted for X-rays and for neutrons. The peaks' widths come from harmonic vibration alone, with no instrument's blur.

#### Kinetic energies and isotopes

An atom's kinetic energy K is half of its share of every mode's energy, and its mean force constant is its mass times its mean square angular frequency. K exceeds the classical 3kT/2 by an amount that, when hot, goes as the force constant over the mass, so among one element's sites the stiffest draws the heavy isotopes most. Modes too soft to count elsewhere are given their classical energy here. For a nominal isotope one unit heavier than the element's mean mass m, whether or not it has one, ln β = (K/kT − 3/2)/(m + 1), to first order in the mass. For the first site below at 300 K that is (47.910/25.852 − 1.5)/(19.00 + 1) = 17.66×10⁻³. Between two phases at equilibrium the difference of their 1000 ln β is the vibrational part of the fractionation, per thousand. In the heaviest elements the nucleus's size matters more.

| Element | Atoms | Nearest neighbour (Å) | K at 20 K (meV) | K at 300 K | K at 600 K | Force constant (N/m) | 1000 ln β at 300 K | At 600 K |
| --- | --- | --- | --- | --- | --- | --- | --- | --- |
| F | 1 | 1.834 | 29.961 | 47.910 | 82.444 | 151 | 17.66 | 4.73 |
| F | 1 | 1.934 | 31.740 | 48.384 | 82.637 | 156 | 18.58 | 4.91 |
| F | 1 | 1.842 | 28.222 | 47.155 | 82.034 | 138 | 16.20 | 4.33 |
| F | 1 | 1.864 | 27.223 | 46.503 | 81.658 | 126 | 14.94 | 3.97 |
| F | 1 | 1.904 | 28.570 | 47.396 | 82.153 | 142 | 16.67 | 4.45 |
| F | 1 | 1.953 | 28.044 | 46.542 | 81.647 | 126 | 15.02 | 3.96 |
| F | 1 | 1.925 | 29.403 | 47.995 | 82.495 | 153 | 17.83 | 4.78 |
| F | 1 | 1.906 | 30.995 | 48.651 | 82.857 | 164 | 19.10 | 5.13 |
| F | 1 | 1.849 | 30.741 | 49.728 | 83.580 | 188 | 21.18 | 5.83 |
| F | 1 | 1.852 | 31.485 | 49.882 | 83.657 | 191 | 21.48 | 5.90 |
| F | 1 | 1.926 | 30.934 | 48.771 | 82.926 | 166 | 19.33 | 5.19 |
| F | 1 | 1.847 | 32.071 | 50.271 | 83.875 | 198 | 22.23 | 6.11 |
| F | 1 | 1.858 | 29.194 | 47.410 | 82.148 | 142 | 16.70 | 4.44 |
| F | 1 | 1.921 | 26.284 | 46.160 | 81.470 | 121 | 14.28 | 3.79 |
| F | 1 | 1.756 | 30.239 | 49.337 | 83.396 | 183 | 20.42 | 5.65 |
| F | 1 | 1.870 | 26.953 | 46.398 | 81.607 | 125 | 14.74 | 3.92 |
| F | 1 | 1.831 | 29.221 | 47.796 | 82.411 | 150 | 17.44 | 4.69 |
| F | 1 | 1.931 | 28.583 | 47.056 | 81.943 | 135 | 16.01 | 4.24 |
| F | 1 | 1.746 | 28.848 | 49.156 | 83.342 | 182 | 20.07 | 5.60 |
| F | 1 | 1.743 | 29.103 | 49.143 | 83.331 | 182 | 20.05 | 5.59 |
| F | 1 | 1.756 | 28.235 | 48.569 | 82.982 | 170 | 18.94 | 5.25 |
| F | 1 | 1.870 | 29.315 | 47.693 | 82.321 | 147 | 17.24 | 4.61 |
| F | 1 | 1.741 | 29.759 | 49.415 | 83.488 | 187 | 20.57 | 5.74 |
| F | 1 | 1.841 | 29.139 | 47.809 | 82.414 | 150 | 17.47 | 4.70 |
| F | 1 | 1.951 | 32.062 | 48.415 | 82.640 | 156 | 18.64 | 4.92 |
| F | 1 | 1.864 | 28.037 | 46.939 | 81.895 | 134 | 15.78 | 4.20 |
| F | 1 | 1.728 | 28.721 | 49.475 | 83.573 | 190 | 20.69 | 5.82 |
| F | 1 | 1.908 | 29.611 | 47.828 | 82.384 | 149 | 17.50 | 4.67 |
| F | 1 | 1.930 | 28.335 | 47.277 | 82.090 | 140 | 16.44 | 4.38 |
| F | 1 | 1.834 | 30.789 | 48.811 | 82.982 | 168 | 19.41 | 5.25 |
| F | 1 | 1.794 | 28.052 | 47.955 | 82.556 | 156 | 17.75 | 4.84 |
| F | 1 | 1.898 | 28.453 | 46.887 | 81.845 | 132 | 15.69 | 4.15 |
| F | 1 | 1.872 | 30.841 | 48.375 | 82.688 | 159 | 18.56 | 4.96 |
| F | 1 | 1.729 | 28.636 | 49.421 | 83.536 | 189 | 20.59 | 5.78 |
| F | 1 | 1.878 | 29.771 | 48.248 | 82.639 | 157 | 18.32 | 4.92 |
| F | 1 | 1.723 | 30.785 | 50.027 | 83.868 | 199 | 21.76 | 6.10 |
| Ti | 1 | 1.756 | 35.473 | 51.787 | 84.679 | 560 | 10.30 | 2.82 |
| Ti | 1 | 1.723 | 35.036 | 51.497 | 84.531 | 549 | 10.07 | 2.76 |
| Ti | 1 | 1.741 | 34.998 | 51.342 | 84.421 | 539 | 9.95 | 2.72 |
| Ti | 1 | 1.728 | 34.341 | 51.380 | 84.480 | 545 | 9.98 | 2.74 |
| Ti | 1 | 1.729 | 34.267 | 51.700 | 84.715 | 566 | 10.23 | 2.83 |
| Ti | 1 | 1.743 | 35.015 | 52.204 | 85.006 | 589 | 10.63 | 2.95 |
| Co | 1 | 1.994 | 18.783 | 42.400 | 79.418 | 176 | 2.34 | 0.60 |
| Sb | 1 | 1.847 | 23.587 | 46.584 | 81.834 | 856 | 2.46 | 0.67 |
| Yb | 1 | 2.121 | 12.805 | 40.697 | 78.539 | 272 | 0.43 | 0.11 |
| Au | 1 | 2.060 | 9.972 | 40.174 | 78.275 | 227 | 0.27 | 0.07 |

### Limits

As a test, six supercells were drawn from the harmonic phonons' own distribution of displacements, with zero-point motion. This is the rms force that the harmonic constants miss in them, as a share of the whole, at the first of 100, 300 and 600 K where it passes 40%. The test's supercell is smaller than the phonons', and has harmonic constants of its own. A large share need not shift an element's mean frequency much.

| T (K) | All atoms of S30 | F | Ti | Co | Sb | Yb | Au |
| --- | --- | --- | --- | --- | --- | --- | --- |
| 300 | 29% | 30% | 29% | 42% | 23% | 32% | 37% |
| 600 | 43% | 45% | 39% | 40% | 34% | 54% | 51% |

The motion is harmonic, so the peaks are symmetric. These values have no error bar of their own. The potential has no spins, so magnetic order, its heat capacity and its coupling to the lattice are left out. In S30 43% of the rms force at 600 K isn't harmonic, so its values at that temperature and above are rough. For Co in S30 42% of the rms force isn't harmonic at 300 K, so that element's motion is rough from there. No separate long-range electric term is added to the phonons, so the splitting of longitudinal from transverse optical modes is missing at Γ and rough near it.

